# Simulated properties of Na3Li3In3Ga3Cu4C4, polymorph F1-15

The nominal charges in Na3Li3In3Ga3Cu4C4 are Na +1, Li +1, In +1, Ga +1, Cu +1 and C -4. A structure search gave the polymorphs and their orderings their names. “The learned potential” is the interatomic potential of that search. These logs supplement a report on the compound, whose other calculations supply the inputs that aren't derived here.

F1-15, an ordered state, as partly relaxed in r²SCAN+rVV10 with no U, in fractional coordinates:
P1; a 6.289, b 9.502, c 17.464, α 91.5, β 96.7, γ 104.1
Na 0.591 0.553 0.611
Na 0.690 0.862 0.490
Na 0.035 0.312 0.207
Na 0.034 0.521 0.503
Na 0.879 0.201 0.601
Na 0.357 0.195 0.490
Na 0.553 0.969 0.207
Na 0.981 0.004 0.357
Na 0.222 0.871 0.611
Li 0.678 0.328 0.389
Li 0.145 0.029 0.153
Li 0.547 0.337 0.240
Li 0.468 0.012 0.385
Li 0.213 0.379 0.384
Li 0.284 0.704 0.395
Li 0.828 0.654 0.226
Li 0.781 0.643 0.385
Li 0.327 0.651 0.254
In 0.600 0.278 0.076
In 0.948 0.741 0.792
In 0.409 0.517 0.119
In 0.115 0.523 0.693
In 0.403 0.235 0.670
In 0.621 0.060 0.793
In 0.123 0.071 0.779
In 0.739 0.884 0.670
In 0.128 0.730 0.110
Ga 0.749 0.387 0.774
Ga 0.454 0.731 0.783
Ga 0.097 0.250 0.038
Ga 0.714 0.356 0.928
Ga 0.019 0.996 0.960
Ga 0.325 0.381 0.811
Ga 0.400 0.951 0.028
Ga 0.739 0.816 0.072
Ga 0.376 0.674 0.964
Cu 0.647 0.577 0.873
Cu 0.053 0.497 0.008
Cu 0.008 0.733 0.951
Cu 0.001 0.248 0.883
Cu 0.342 0.163 0.927
Cu 0.355 0.416 0.955
Cu 0.797 0.070 0.080
Cu 0.317 0.900 0.881
Cu 0.676 0.833 0.913
Cu 0.685 0.092 0.942
Cu 0.063 0.517 0.864
Cu 0.716 0.575 0.022
C 0.448 0.561 0.462
C 0.587 0.487 0.461
C 0.294 0.127 0.266
C 0.344 0.208 0.326
C 0.778 0.146 0.449
C 0.959 0.238 0.449
C 0.676 0.778 0.294
C 0.560 0.829 0.335
C 0.220 0.906 0.459
C 0.062 0.796 0.459
C 0.050 0.539 0.309
C 0.861 0.454 0.303
Na has 2 to 8 C at 2.54–3.07 Å; Li has 1 to 7 C at 2.11–2.61 Å (uncounted ones from 2.63); C–C contacts of 1.25–1.26 Å; Cu–Cu contacts of 2.40–2.50 Å; Ga–Cu contacts of 2.35–2.39 Å; In–Cu contacts of 2.57–2.59 Å.
By those neighbours, the Na polyhedra share corners, edges and faces with one another and form sheets; the Li polyhedra share corners, edges and faces with one another and form sheets; no two In share an anion; no two Ga share an anion; no two Cu share an anion. All the bonds between cations and anions together form isolated groups and sheets.

A calculation below may use another cell or other axes, or relax the structure again.

## Charges and bonding of Na3Li3In3Ga3Cu4C4 in polymorph F1-15

It is one ordered structure, in space group P1.

Bader's analysis divides space at the surfaces across which the electron density has no gradient, so that each nucleus has a basin. The basins were found in the density of all electrons, rebuilt from the projector-augmented waves, with the weights of Yu and Trinkle in critic2. The smooth valence density was then added up in them, since a grid can't resolve the cusps at the nuclei.

The cell has 60 atoms, and these vectors in Å, which fix the axes x, y and z and all fractional coordinates: a₁ = (6.2887, -0.0062, -0.0072); a₂ = (-2.3043, 9.2184, 0.0160); a₃ = (-2.0314, -1.0176, 17.3154). The density is that of r²SCAN+rVV10 in VASP at 600 eV, on a 6×4×2 mesh of k-points, and is tabulated on a grid of 108×160×300 points.

```
       N       E                     dE             d eps       ncg     rms          rms(c)
DAV:   1    -0.613221690623E+03   -0.61322E+03   -0.13690E+01 28832   0.302E+01    0.135E+01
DAV:   2    -0.612942407640E+03    0.27928E+00   -0.12875E+01 29024   0.381E+01    0.995E+00
DAV:   3    -0.612150425370E+03    0.79198E+00   -0.31937E+00 29152   0.240E+01    0.257E+00
DAV:   4    -0.612165514630E+03   -0.15089E-01   -0.61522E-01 31360   0.718E+00    0.205E+00
DAV:   5    -0.612184057192E+03   -0.18543E-01   -0.20562E-01 33224   0.319E+00    0.132E+00
DAV:   6    -0.612184802060E+03   -0.74487E-03   -0.58171E-02 29384   0.342E+00    0.806E-01
DAV:   7    -0.612185501162E+03   -0.69910E-03   -0.18489E-02 32720   0.159E+00    0.458E-01
DAV:   8    -0.612185255314E+03    0.24585E-03   -0.89814E-03 29504   0.102E+00    0.270E-01
DAV:   9    -0.612185388390E+03   -0.13308E-03   -0.40449E-03 32880   0.461E-01    0.213E-01
DAV:  10    -0.612185327190E+03    0.61199E-04   -0.12074E-03 29568   0.333E-01    0.846E-02
DAV:  11    -0.612185282504E+03    0.44687E-04   -0.35864E-04 27088   0.152E-01    0.784E-02
DAV:  12    -0.612185228644E+03    0.53859E-04   -0.68746E-05 16416   0.112E-01    0.549E-02
DAV:  13    -0.612185186281E+03    0.42363E-04   -0.33453E-05 13056   0.875E-02    0.298E-02
DAV:  14    -0.612185180280E+03    0.60016E-05   -0.18092E-05 12224   0.764E-02
   1 F= -.61218518E+03 E0= -.61217031E+03  d E =-.297424E-01
```

This is critic2's table, with the atoms in order of atomic number. Volumes are in bohr³, each of 0.14818 Å³. The last column has the valence electrons in each basin, and the columns cp, ncp and mult, which label the sites, aren't used. Nor are Pop and Lap, the sums of the whole density and its Laplacian, which the cusps spoil.

```
* Integrated atomic properties
# Integrable properties 1 to 4
# Id   cp   ncp   Name  Z   mult     Volume            Pop             Lap          electrons
  1    1    1      Li   3   --   2.26498769E+01  2.12600014E+00  1.95628438E-01  2.12638447E+00
  2    2    2      Li   3   --   2.67856513E+01  2.13695333E+00  2.22998971E-02  2.13687484E+00
  3    3    3      Li   3   --   2.67626184E+01  2.13260004E+00  2.25381062E-02  2.13144760E+00
  4    4    4      Li   3   --   2.36337252E+01  2.12588800E+00 -1.54033026E-03  2.12618992E+00
  5    5    5      Li   3   --   2.47755168E+01  2.11580724E+00  3.07583124E-02  2.11613168E+00
  6    6    6      Li   3   --   2.28399297E+01  2.12587724E+00 -4.15285465E-02  2.12632187E+00
  7    7    7      Li   3   --   2.70957571E+01  2.12305914E+00  1.46610729E-03  2.12349123E+00
  8    8    8      Li   3   --   2.40870073E+01  2.11562063E+00 -6.98576203E-03  2.11594108E+00
  9    9    9      Li   3   --   2.56707221E+01  2.13652337E+00 -1.63888804E-02  2.13642975E+00
  10   10   10     C    6   --   1.38650607E+02  6.46679391E+00  3.88758121E-02  4.47128820E+00
  11   11   11     C    6   --   1.37390231E+02  6.41063663E+00 -6.41041021E-02  4.40991830E+00
  12   12   12     C    6   --   1.55248375E+02  6.46157568E+00  5.43321474E-01  4.46429973E+00
  13   13   13     C    6   --   1.38053274E+02  6.73436017E+00 -1.26820589E-01  4.71881702E+00
  14   14   14     C    6   --   1.41265556E+02  6.46793621E+00  1.02880613E-01  4.47021169E+00
  15   15   15     C    6   --   1.38980923E+02  6.43650305E+00  6.17671601E-02  4.43660574E+00
  16   16   16     C    6   --   1.38762066E+02  6.50846786E+00  1.66276969E-01  4.50849094E+00
  17   17   17     C    6   --   1.30276306E+02  6.45358622E+00  1.00907734E-01  4.46010360E+00
  18   18   18     C    6   --   1.41230478E+02  6.46855801E+00 -5.50456525E-02  4.45912849E+00
  19   19   19     C    6   --   1.43786316E+02  6.69659736E+00  2.39165461E-01  4.70305019E+00
  20   20   20     C    6   --   1.37834511E+02  6.51445402E+00 -1.23978301E-02  4.51773575E+00
  21   21   21     C    6   --   1.40045829E+02  6.51482406E+00 -1.84718710E-01  4.51349704E+00
  22   22   22     Na   11  --   7.28029595E+01  1.00937143E+01  1.47826178E-01  6.18170753E+00
  23   23   23     Na   11  --   6.79947917E+01  1.01677650E+01 -8.20050971E-01  6.16411715E+00
  24   24   24     Na   11  --   6.96134403E+01  1.03564495E+01  8.20375848E-02  6.18170204E+00
  25   25   25     Na   11  --   6.97596988E+01  1.01153917E+01 -5.63028139E-02  6.16350546E+00
  26   26   26     Na   11  --   7.46708476E+01  1.02780592E+01  5.70194252E-02  6.17942620E+00
  27   27   27     Na   11  --   6.72898684E+01  1.01299240E+01 -3.22172171E-01  6.16533144E+00
  28   28   28     Na   11  --   7.09775192E+01  1.02383362E+01  3.75908683E-02  6.18536352E+00
  29   29   29     Na   11  --   6.65248153E+01  1.01936243E+01 -7.35748632E-02  6.14893457E+00
  30   30   30     Na   11  --   7.51220259E+01  1.01038650E+01 -2.51827747E-01  6.17137892E+00
  31   31   31     Cu   29  --   8.94896453E+01  2.90150720E+01 -2.04744511E+00  1.12127431E+01
  32   32   32     Cu   29  --   9.44316570E+01  2.81402058E+01  2.39714802E-01  1.12647288E+01
  33   33   33     Cu   29  --   8.65855750E+01  2.92882195E+01 -1.05739617E-01  1.11633487E+01
  34   34   34     Cu   29  --   9.03071541E+01  2.86651790E+01 -4.06630980E-01  1.11705150E+01
  35   35   35     Cu   29  --   8.87287377E+01  4.04381099E+01  5.00787268E+00  1.12096691E+01
  36   36   36     Cu   29  --   8.19151307E+01  2.79368547E+01 -4.26276114E+00  1.11896732E+01
  37   37   37     Cu   29  --   1.44752610E+02  3.28374319E+01  3.36965903E-01  1.16209875E+01
  38   38   38     Cu   29  --   9.25108848E+01  2.91865789E+01  2.66503531E+00  1.12225083E+01
  39   39   39     Cu   29  --   8.86671429E+01  3.02667642E+01  1.00256902E+00  1.11915050E+01
  40   40   40     Cu   29  --   8.52936029E+01  2.87437080E+01 -3.62647882E-01  1.12212362E+01
  41   41   41     Cu   29  --   8.83637530E+01  2.91093961E+01  4.96428629E-01  1.11225333E+01
  42   42   42     Cu   29  --   9.54696293E+01  2.84038606E+01  2.97704082E-01  1.12468461E+01
  43   43   43     Ga   31  --   1.39585230E+02  3.82433438E+01 -1.42956002E+00  1.30975998E+01
  44   44   44     Ga   31  --   1.40068314E+02  4.08592846E+01  3.72065145E+00  1.30631762E+01
  45   45   45     Ga   31  --   1.28385659E+02  3.02168974E+01  8.89435855E-02  1.30565444E+01
  46   46   46     Ga   31  --   9.37338864E+01  3.05663870E+01  3.24049120E+00  1.28597884E+01
  47   47   47     Ga   31  --   1.00723837E+02  3.04211051E+01 -7.84749860E-01  1.28552697E+01
  48   48   48     Ga   31  --   1.16644170E+02  3.26445499E+01 -1.38730465E+00  1.29681775E+01
  49   49   49     Ga   31  --   1.26481405E+02  3.07919448E+01  4.39496851E-01  1.30777921E+01
  50   50   50     Ga   31  --   1.40851118E+02  2.98900292E+01 -3.15843034E-01  1.30765836E+01
  51   51   51     Ga   31  --   9.43605984E+01  3.09784848E+01 -2.81399470E+00  1.28321124E+01
  52   52   52     In   49  --   1.90021879E+02  4.75411358E+01 -1.91665752E+00  1.30024526E+01
  53   53   53     In   49  --   1.55425149E+02  4.71850051E+01 -4.30471080E+00  1.28759150E+01
  54   54   54     In   49  --   2.16505434E+02  4.78272430E+01  5.23154798E-01  1.33639057E+01
  55   55   55     In   49  --   2.69280936E+02  4.78230895E+01 -6.28105966E-02  1.34220986E+01
  56   56   56     In   49  --   2.72986309E+02  4.79293618E+01  4.64591822E-01  1.34703013E+01
  57   57   57     In   49  --   1.55847147E+02  4.73785387E+01  1.36823444E+00  1.28477747E+01
  58   58   58     In   49  --   1.65540917E+02  4.73640157E+01 -7.37709200E-01  1.29610443E+01
  59   59   59     In   49  --   2.84810983E+02  4.82446398E+01  8.12276635E-01  1.36314878E+01
  60   60   60     In   49  --   2.21184652E+02  5.16356481E+01  3.75431533E-01  1.33328256E+01
  61    --   --    ??   --  --   1.53063344E+01  8.20281615E-01  3.76380290E-03  8.20768882E-01
  62    --   --    ??   --  --   1.84181557E+01  8.79587592E-01  6.14851758E-03  8.80213406E-01
  63    --   --    ??   --  --   1.55219789E+01  8.03486771E-01 -7.79746465E-03  8.04090737E-01
  64    --   --    ??   --  --   1.22042048E+01  5.83975313E-01 -4.28424939E-03  5.84389585E-01
  65    --   --    ??   --  --   1.34556555E+01  6.29701485E-01  4.60972636E-02  6.30139960E-01
  66    --   --    ??   --  --   1.76218265E+01  8.34885279E-01 -1.82666570E-03  8.35428312E-01
------------------------------------------------------------------------------------------------
  Sum                            6.77206255E+03  1.28307375E+03 -2.22956486E-11  5.04000001E+02
```

critic2 took 16.1 s, reading the grids included, with 16 threads (Intel(R) Xeon(R) Processor).

The basins hold 504.000 of the cell's 504 valence electrons, and fill 1003.52 of its 1003.52 Å³. An atom's charge is the valence count that the calculation gives it, less the electrons N in its basin. Its radius is that of a sphere of the basin's volume.

| Site | Atoms | Fractional position | Valence | N | Charge (e) | Volume (Å³) | Radius (Å) |
| --- | --- | --- | --- | --- | --- | --- | --- |
| Na1 | 1 | 0.591 0.553 0.611 | 7 | 6.182 | +0.818 | 10.79 | 1.37 |
| Na2 | 1 | 0.690 0.862 0.490 | 7 | 6.164 | +0.836 | 10.08 | 1.34 |
| Na3 | 1 | 0.035 0.312 0.207 | 7 | 6.182 | +0.818 | 10.32 | 1.35 |
| Na4 | 1 | 0.034 0.521 0.503 | 7 | 6.163 | +0.837 | 10.34 | 1.35 |
| Na5 | 1 | 0.879 0.201 0.601 | 7 | 6.179 | +0.821 | 11.07 | 1.38 |
| Na6 | 1 | 0.357 0.195 0.490 | 7 | 6.165 | +0.835 | 9.97 | 1.34 |
| Na7 | 1 | 0.553 0.969 0.207 | 7 | 6.185 | +0.815 | 10.52 | 1.36 |
| Na8 | 1 | 0.981 0.004 0.357 | 7 | 6.149 | +0.851 | 9.86 | 1.33 |
| Na9 | 1 | 0.222 0.871 0.611 | 7 | 6.171 | +0.829 | 11.13 | 1.39 |
| Li1 | 1 | 0.678 0.328 0.389 | 3 | 2.126 | +0.874 | 3.36 | 0.93 |
| Li2 | 1 | 0.145 0.029 0.153 | 3 | 2.137 | +0.863 | 3.97 | 0.98 |
| Li3 | 1 | 0.547 0.337 0.240 | 3 | 2.131 | +0.869 | 3.97 | 0.98 |
| Li4 | 1 | 0.468 0.012 0.385 | 3 | 2.126 | +0.874 | 3.50 | 0.94 |
| Li5 | 1 | 0.213 0.379 0.385 | 3 | 2.116 | +0.884 | 3.67 | 0.96 |
| Li6 | 1 | 0.284 0.704 0.395 | 3 | 2.126 | +0.874 | 3.38 | 0.93 |
| Li7 | 1 | 0.828 0.654 0.226 | 3 | 2.123 | +0.877 | 4.02 | 0.99 |
| Li8 | 1 | 0.781 0.643 0.385 | 3 | 2.116 | +0.884 | 3.57 | 0.95 |
| Li9 | 1 | 0.327 0.651 0.254 | 3 | 2.136 | +0.864 | 3.80 | 0.97 |
| In1 | 1 | 0.600 0.278 0.076 | 13 | 13.002 | -0.002 | 28.16 | 1.89 |
| In2 | 1 | 0.948 0.741 0.792 | 13 | 12.876 | +0.124 | 23.03 | 1.77 |
| In3 | 1 | 0.409 0.517 0.119 | 13 | 13.364 | -0.364 | 32.08 | 1.97 |
| In4 | 1 | 0.115 0.523 0.693 | 13 | 13.422 | -0.422 | 39.90 | 2.12 |
| In5 | 1 | 0.403 0.235 0.670 | 13 | 13.470 | -0.470 | 40.45 | 2.13 |
| In6 | 1 | 0.621 0.060 0.793 | 13 | 12.848 | +0.152 | 23.09 | 1.77 |
| In7 | 1 | 0.123 0.071 0.779 | 13 | 12.961 | +0.039 | 24.53 | 1.80 |
| In8 | 1 | 0.739 0.884 0.670 | 13 | 13.632 | -0.632 | 42.20 | 2.16 |
| In9 | 1 | 0.128 0.730 0.110 | 13 | 13.333 | -0.333 | 32.78 | 1.99 |
| Ga1 | 1 | 0.749 0.387 0.774 | 13 | 13.098 | -0.098 | 20.68 | 1.70 |
| Ga2 | 1 | 0.454 0.731 0.783 | 13 | 13.063 | -0.063 | 20.76 | 1.70 |
| Ga3 | 1 | 0.097 0.250 0.038 | 13 | 13.056 | -0.056 | 19.02 | 1.66 |
| Ga4 | 1 | 0.714 0.356 0.928 | 13 | 12.860 | +0.140 | 13.89 | 1.49 |
| Ga5 | 1 | 0.019 0.996 0.960 | 13 | 12.855 | +0.145 | 14.93 | 1.53 |
| Ga6 | 1 | 0.325 0.381 0.811 | 13 | 12.968 | +0.032 | 17.28 | 1.60 |
| Ga7 | 1 | 0.400 0.951 0.028 | 13 | 13.078 | -0.078 | 18.74 | 1.65 |
| Ga8 | 1 | 0.739 0.816 0.072 | 13 | 13.077 | -0.077 | 20.87 | 1.71 |
| Ga9 | 1 | 0.376 0.674 0.964 | 13 | 12.832 | +0.168 | 13.98 | 1.49 |
| Cu1 | 1 | 0.647 0.577 0.873 | 11 | 11.213 | -0.213 | 13.26 | 1.47 |
| Cu2 | 1 | 0.053 0.497 0.008 | 11 | 11.265 | -0.265 | 13.99 | 1.49 |
| Cu3 | 1 | 0.008 0.733 0.951 | 11 | 11.163 | -0.163 | 12.83 | 1.45 |
| Cu4 | 1 | 0.001 0.248 0.883 | 11 | 11.171 | -0.171 | 13.38 | 1.47 |
| Cu5 | 1 | 0.342 0.163 0.927 | 11 | 11.210 | -0.210 | 13.15 | 1.46 |
| Cu6 | 1 | 0.355 0.416 0.955 | 11 | 11.190 | -0.190 | 12.14 | 1.43 |
| Cu7 | 1 | 0.797 0.070 0.080 | 11 | 11.621 | -0.621 | 21.45 | 1.72 |
| Cu8 | 1 | 0.317 0.900 0.881 | 11 | 11.223 | -0.223 | 13.71 | 1.48 |
| Cu9 | 1 | 0.676 0.833 0.913 | 11 | 11.191 | -0.191 | 13.14 | 1.46 |
| Cu10 | 1 | 0.685 0.092 0.942 | 11 | 11.221 | -0.221 | 12.64 | 1.45 |
| Cu11 | 1 | 0.063 0.517 0.864 | 11 | 11.123 | -0.123 | 13.09 | 1.46 |
| Cu12 | 1 | 0.716 0.575 0.022 | 11 | 11.247 | -0.247 | 14.15 | 1.50 |
| C1 | 1 | 0.448 0.561 0.462 | 4 | 4.471 | -0.471 | 20.55 | 1.70 |
| C2 | 1 | 0.587 0.487 0.461 | 4 | 4.410 | -0.410 | 20.36 | 1.69 |
| C3 | 1 | 0.294 0.127 0.266 | 4 | 4.464 | -0.464 | 23.01 | 1.76 |
| C4 | 1 | 0.344 0.208 0.326 | 4 | 4.719 | -0.719 | 20.46 | 1.70 |
| C5 | 1 | 0.778 0.146 0.449 | 4 | 4.470 | -0.470 | 20.93 | 1.71 |
| C6 | 1 | 0.959 0.238 0.449 | 4 | 4.437 | -0.437 | 20.59 | 1.70 |
| C7 | 1 | 0.676 0.778 0.294 | 4 | 4.508 | -0.508 | 20.56 | 1.70 |
| C8 | 1 | 0.560 0.829 0.335 | 4 | 4.460 | -0.460 | 19.30 | 1.66 |
| C9 | 1 | 0.220 0.906 0.459 | 4 | 4.459 | -0.459 | 20.93 | 1.71 |
| C10 | 1 | 0.062 0.796 0.459 | 4 | 4.703 | -0.703 | 21.31 | 1.72 |
| C11 | 1 | 0.050 0.539 0.309 | 4 | 4.518 | -0.518 | 20.43 | 1.70 |
| C12 | 1 | 0.861 0.454 0.303 | 4 | 4.513 | -0.513 | 20.75 | 1.70 |

The density also has 6 maxima away from the nuclei, whose 4.55 electrons a cell belong to no atom here. The largest holds 0.88.

For an error bar the charges were found again in r²SCAN with lighter settings: 500 eV, a 4×3×2 mesh, a grid of 90×144×240 points and no rVV10.

```
* Integrated atomic properties
# Integrable properties 1 to 4
# Id   cp   ncp   Name  Z   mult     Volume            Pop             Lap          electrons
  1    1    1      Li   3   --   2.28039731E+01  2.12659571E+00  4.63390295E-02  2.12682570E+00
  2    2    2      Li   3   --   2.68986717E+01  2.13770238E+00  1.80597279E-01  2.13716537E+00
  3    3    3      Li   3   --   2.69112973E+01  2.13101827E+00 -2.00819162E-01  2.13206248E+00
  4    4    4      Li   3   --   2.38868745E+01  2.12648283E+00 -6.27628455E-02  2.12728885E+00
  5    5    5      Li   3   --   2.50653585E+01  2.11685063E+00  1.37270713E-02  2.11736170E+00
  6    6    6      Li   3   --   2.30096019E+01  2.12616756E+00 -1.00767713E-02  2.12673796E+00
  7    7    7      Li   3   --   2.72335135E+01  2.12388384E+00 -4.26483996E-02  2.12419532E+00
  8    8    8      Li   3   --   2.42854357E+01  2.11572215E+00  3.78851649E-02  2.11662825E+00
  9    9    9      Li   3   --   2.56320246E+01  2.13563470E+00  1.45290364E-01  2.13569483E+00
  10   10   10     C    6   --   1.37309366E+02  6.41263091E+00 -5.93265972E-01  4.41326912E+00
  11   11   11     C    6   --   1.37990433E+02  6.43980142E+00 -3.06475422E-01  4.44210909E+00
  12   12   12     C    6   --   1.57028555E+02  6.56047271E+00 -4.29994286E-01  4.57094386E+00
  13   13   13     C    6   --   1.31466487E+02  6.43046495E+00  2.41887069E-01  4.42438150E+00
  14   14   14     C    6   --   1.40042102E+02  6.41483505E+00  8.12091448E-02  4.40636601E+00
  15   15   15     C    6   --   1.38690925E+02  6.43072798E+00  4.98506655E-02  4.43124434E+00
  16   16   16     C    6   --   1.36354857E+02  6.40141038E+00  2.82439021E-01  4.40218014E+00
  17   17   17     C    6   --   1.29047396E+02  6.40104811E+00 -3.12497655E-02  4.41913872E+00
  18   18   18     C    6   --   1.40750864E+02  6.43507216E+00  1.38993921E-01  4.43463535E+00
  19   19   19     C    6   --   1.37767413E+02  6.42954165E+00  7.96085040E-02  4.43078260E+00
  20   20   20     C    6   --   1.36302858E+02  6.46395110E+00 -5.78286825E-02  4.47414014E+00
  21   21   21     C    6   --   1.38624941E+02  6.44497102E+00 -6.27541345E-02  4.46315502E+00
  22   22   22     Na   11  --   7.27132042E+01  1.01095547E+01  7.86076814E-02  6.17972083E+00
  23   23   23     Na   11  --   6.79508909E+01  1.01934754E+01  2.86147238E-01  6.16286986E+00
  24   24   24     Na   11  --   6.95628839E+01  1.01962303E+01  5.05635883E-01  6.17987595E+00
  25   25   25     Na   11  --   6.97753530E+01  1.05700760E+01  4.52336608E-01  6.16268307E+00
  26   26   26     Na   11  --   7.45967612E+01  1.04209625E+01  7.01261482E-01  6.17827883E+00
  27   27   27     Na   11  --   6.72673038E+01  1.01993941E+01 -1.87915975E-01  6.16408255E+00
  28   28   28     Na   11  --   7.08833085E+01  1.01559802E+01  3.60627238E-01  6.18330779E+00
  29   29   29     Na   11  --   6.67595335E+01  9.98004482E+00  8.71790696E-03  6.14851744E+00
  30   30   30     Na   11  --   7.49904143E+01  1.01332635E+01 -3.41516734E-01  6.16996831E+00
  31   31   31     Cu   29  --   9.01066119E+01  2.84497613E+01 -7.88926294E-03  1.12216181E+01
  32   32   32     Cu   29  --   9.47758952E+01  2.84758626E+01  1.25758856E+00  1.12612981E+01
  33   33   33     Cu   29  --   8.66409244E+01  2.82675414E+01 -2.15036571E+00  1.11616643E+01
  34   34   34     Cu   29  --   9.06088052E+01  2.91334486E+01  4.10196296E-01  1.11747586E+01
  35   35   35     Cu   29  --   8.92550516E+01  2.77961342E+01 -2.61114922E-01  1.12176134E+01
  36   36   36     Cu   29  --   8.19067388E+01  3.00049580E+01  9.80556277E-01  1.11864515E+01
  37   37   37     Cu   29  --   1.44520188E+02  3.16197716E+01  7.77334501E-01  1.16094812E+01
  38   38   38     Cu   29  --   9.26851629E+01  2.77280027E+01  3.25903154E-01  1.12192734E+01
  39   39   39     Cu   29  --   8.88894000E+01  3.35450145E+01  3.22269848E+00  1.11933997E+01
  40   40   40     Cu   29  --   8.53015934E+01  2.85896755E+01 -1.90973226E+00  1.12196446E+01
  41   41   41     Cu   29  --   8.82591555E+01  2.76497265E+01 -4.39555836E-01  1.11170711E+01
  42   42   42     Cu   29  --   9.59294091E+01  2.82447511E+01 -4.20066941E-01  1.12496531E+01
  43   43   43     Ga   31  --   1.39670088E+02  2.97032983E+01 -2.42267476E-01  1.30962522E+01
  44   44   44     Ga   31  --   1.40272156E+02  3.43038626E+01  5.84699924E+00  1.30655764E+01
  45   45   45     Ga   31  --   1.28571143E+02  3.36122468E+01 -4.39137194E+00  1.30611502E+01
  46   46   46     Ga   31  --   9.41444457E+01  3.03501150E+01  3.76612358E-01  1.28751536E+01
  47   47   47     Ga   31  --   1.01491994E+02  2.94798583E+01  6.35621178E-01  1.28754161E+01
  48   48   48     Ga   31  --   1.16841921E+02  2.98296018E+01  8.97559387E-02  1.29742034E+01
  49   49   49     Ga   31  --   1.26342610E+02  3.24961017E+01 -4.07062350E-01  1.30743126E+01
  50   50   50     Ga   31  --   1.41416270E+02  2.96273288E+01 -1.06950717E+00  1.30863031E+01
  51   51   51     Ga   31  --   9.49060112E+01  3.19240377E+01  1.22742613E+00  1.28483859E+01
  52   52   52     In   49  --   1.89913020E+02  5.06758477E+01  2.69024181E+00  1.29986931E+01
  53   53   53     In   49  --   1.56001643E+02  4.72928831E+01 -5.49206427E+00  1.28763175E+01
  54   54   54     In   49  --   2.15770108E+02  4.73259029E+01 -6.56995717E-01  1.33510697E+01
  55   55   55     In   49  --   2.68387316E+02  4.78049286E+01 -1.21144412E+00  1.34117454E+01
  56   56   56     In   49  --   2.72415973E+02  4.77495272E+01 -1.23997232E-01  1.34691652E+01
  57   57   57     In   49  --   1.56208093E+02  4.72421178E+01 -2.77661306E+00  1.28422070E+01
  58   58   58     In   49  --   1.65540021E+02  5.65215579E+01  2.59138105E+00  1.29577259E+01
  59   59   59     In   49  --   2.83561367E+02  4.79953095E+01  2.16078409E-01  1.36234215E+01
  60   60   60     In   49  --   2.20621121E+02  4.75273473E+01 -3.46953443E-01  1.33254250E+01
  61    --   --    ??   --  --   1.80838504E+01  9.65317237E-01 -3.85565957E-02  9.65793907E-01
  62    --   --    ??   --  --   1.89827847E+01  9.05797277E-01 -6.54596320E-02  9.06430750E-01
  63    --   --    ??   --  --   1.86141364E+01  8.81522890E-01  4.07041807E-03  8.82058771E-01
  64    --   --    ??   --  --   1.73598388E+01  8.94929221E-01 -3.18230480E-03  8.95617748E-01
  65    --   --    ??   --  --   1.92320510E+01  9.05042412E-01 -3.55862896E-02  9.05565433E-01
  66    --   --    ??   --  --   1.72330491E+01  8.14013993E-01  3.34696071E-02  8.14476120E-01
------------------------------------------------------------------------------------------------
  Sum                            6.77206255E+03  1.26469711E+03 -7.21862847E-12  5.04000005E+02
```

critic2 took 7.7 s, reading the grids included, with 16 threads (Intel(R) Xeon(R) Processor).

The error bar is the size of the change in each element's mean. It covers the settings, but neither the functional nor the choice of how to divide space.

| Element | First run (e) | Lighter settings (e) | ± |
| --- | --- | --- | --- |
| Na | +0.829 | +0.830 | 0.001 |
| Li | +0.873 | +0.873 | 0.001 |
| In | -0.212 | -0.206 | 0.006 |
| Ga | +0.013 | +0.005 | 0.008 |
| Cu | -0.236 | -0.236 | 0.000 |
| C | -0.511 | -0.443 | 0.068 |

Hirshfeld's rule divides space otherwise. It shares the density at each point among the atoms in proportion to their free, neutral densities, and usually gives smaller charges. Here it was applied to the smooth valence density of the first run.

```
* Integrated atomic properties
# Integrable properties 1 to 4
# Id   cp   ncp   Name  Z   mult     Volume            Pop             Lap          electrons
  1    1    1      Li   3   --   8.32145017E+01  2.86917234E+00  1.05417786E+00  2.85215943E+00
  2    2    2      Li   3   --   9.49158626E+01  2.95970440E+00  1.18808193E+00  2.94255806E+00
  3    3    3      Li   3   --   9.58596065E+01  2.88427181E+00  9.60896475E-01  2.86470571E+00
  4    4    4      Li   3   --   8.69963265E+01  2.86928702E+00  1.19508619E+00  2.84988466E+00
  5    5    5      Li   3   --   8.61095430E+01  2.84775134E+00  1.13787652E+00  2.83114016E+00
  6    6    6      Li   3   --   8.27829012E+01  2.86687485E+00  1.06248120E+00  2.85005057E+00
  7    7    7      Li   3   --   9.56928814E+01  2.88821564E+00  9.75280749E-01  2.87195108E+00
  8    8    8      Li   3   --   8.17803970E+01  2.84896848E+00  1.09832704E+00  2.83278281E+00
  9    9    9      Li   3   --   9.11503260E+01  2.89190793E+00  9.44392390E-01  2.87212687E+00
  10   10   10     C    6   --   8.90926734E+01  6.21989175E+00 -8.43642001E-01  4.23150276E+00
  11   11   11     C    6   --   8.89249120E+01  6.23124404E+00 -8.46757972E-01  4.23799483E+00
  12   12   12     C    6   --   9.21123116E+01  6.21283572E+00 -8.42564541E-01  4.22252333E+00
  13   13   13     C    6   --   8.53990751E+01  6.23614121E+00 -9.07157422E-01  4.22949618E+00
  14   14   14     C    6   --   8.99787593E+01  6.24031595E+00 -8.05178651E-01  4.24885386E+00
  15   15   15     C    6   --   9.03321752E+01  6.23314568E+00 -8.01718605E-01  4.23872836E+00
  16   16   16     C    6   --   8.72554428E+01  6.23213382E+00 -7.70235052E-01  4.24138462E+00
  17   17   17     C    6   --   8.39297954E+01  6.21939951E+00 -8.26519457E-01  4.23515093E+00
  18   18   18     C    6   --   9.06537638E+01  6.24643601E+00 -7.88317311E-01  4.24270156E+00
  19   19   19     C    6   --   8.97214862E+01  6.23683569E+00 -7.99260750E-01  4.24935298E+00
  20   20   20     C    6   --   8.51102188E+01  6.19912506E+00 -9.20294051E-01  4.21260194E+00
  21   21   21     C    6   --   8.59628373E+01  6.20814644E+00 -8.91077990E-01  4.21662039E+00
  22   22   22     Na   11  --   1.44802556E+02  1.07361739E+01  5.69522838E-01  6.82023918E+00
  23   23   23     Na   11  --   1.31751398E+02  1.07608211E+01  5.01824620E-01  6.76010652E+00
  24   24   24     Na   11  --   1.27925470E+02  1.09559092E+01  4.16198858E-01  6.78459441E+00
  25   25   25     Na   11  --   1.35577702E+02  1.07026894E+01  4.63573720E-01  6.75517460E+00
  26   26   26     Na   11  --   1.47470439E+02  1.09120296E+01  5.71941577E-01  6.80833657E+00
  27   27   27     Na   11  --   1.31873967E+02  1.07283957E+01  4.96111162E-01  6.76719808E+00
  28   28   28     Na   11  --   1.28967931E+02  1.08325841E+01  4.25986251E-01  6.78439461E+00
  29   29   29     Na   11  --   1.24877698E+02  1.07453499E+01  4.54212442E-01  6.70504568E+00
  30   30   30     Na   11  --   1.50091054E+02  1.07453874E+01  5.87790138E-01  6.80778795E+00
  31   31   31     Cu   29  --   8.33666735E+01  2.87693094E+01 -8.31293229E-01  1.09928166E+01
  32   32   32     Cu   29  --   8.55111489E+01  2.78585763E+01 -8.40115483E-01  1.10029404E+01
  33   33   33     Cu   29  --   8.21996292E+01  2.90960608E+01 -7.26606860E-01  1.09884776E+01
  34   34   34     Cu   29  --   8.49282347E+01  2.84572103E+01 -7.86313747E-01  1.09833706E+01
  35   35   35     Cu   29  --   8.30239684E+01  4.02048461E+01 -1.03382691E+00  1.09977546E+01
  36   36   36     Cu   29  --   7.79525432E+01  2.77198392E+01 -7.50579915E-01  1.09972860E+01
  37   37   37     Cu   29  --   1.02442351E+02  3.22309992E+01 -1.34037119E+00  1.10461587E+01
  38   38   38     Cu   29  --   8.59256439E+01  2.89360355E+01 -8.22631261E-01  1.09890076E+01
  39   39   39     Cu   29  --   8.30784208E+01  3.00490330E+01 -8.48654881E-01  1.10005828E+01
  40   40   40     Cu   29  --   8.02667621E+01  2.85047470E+01 -7.69899034E-01  1.10026093E+01
  41   41   41     Cu   29  --   8.44149198E+01  2.89387040E+01 -7.83591605E-01  1.09742889E+01
  42   42   42     Cu   29  --   8.69728301E+01  2.81324804E+01 -8.46186398E-01  1.09939869E+01
  43   43   43     Ga   31  --   1.32551096E+02  3.81984358E+01  2.34040134E-01  1.30189968E+01
  44   44   44     Ga   31  --   1.33894643E+02  4.08581903E+01  2.92934298E-01  1.30252590E+01
  45   45   45     Ga   31  --   1.21151325E+02  3.02282250E+01  6.10976038E-01  1.30294525E+01
  46   46   46     Ga   31  --   9.94611962E+01  3.08000540E+01  1.17365254E+00  1.30401468E+01
  47   47   47     Ga   31  --   1.06186633E+02  3.06274169E+01  9.85335804E-01  1.30182255E+01
  48   48   48     Ga   31  --   1.17615187E+02  3.27364789E+01  6.29610627E-01  1.30200982E+01
  49   49   49     Ga   31  --   1.18205718E+02  3.07693841E+01  4.94868506E-01  1.30229682E+01
  50   50   50     Ga   31  --   1.28578941E+02  2.98453268E+01  4.06936588E-01  1.29980697E+01
  51   51   51     Ga   31  --   1.00490442E+02  3.12216181E+01  1.10965969E+00  1.30252701E+01
  52   52   52     In   49  --   1.66164755E+02  4.74882592E+01  2.56158279E-01  1.29709252E+01
  53   53   53     In   49  --   1.55415843E+02  4.73084560E+01  5.27379678E-01  1.30096797E+01
  54   54   54     In   49  --   1.71303670E+02  4.74643983E+01 -1.19226854E-01  1.30246768E+01
  55   55   55     In   49  --   2.05719615E+02  4.74365652E+01 -2.28641779E-01  1.30575612E+01
  56   56   56     In   49  --   2.10010118E+02  4.75097996E+01 -3.13764238E-01  1.30692514E+01
  57   57   57     In   49  --   1.57325146E+02  4.75139821E+01  4.44947942E-01  1.29935108E+01
  58   58   58     In   49  --   1.62483544E+02  4.74042839E+01  3.03071084E-01  1.30099081E+01
  59   59   59     In   49  --   2.10707104E+02  4.77019231E+01 -3.40375536E-01  1.31005484E+01
  60   60   60     In   49  --   1.74400438E+02  5.13019707E+01 -1.48530466E-01  1.30290240E+01
------------------------------------------------------------------------------------------------
  Sum                            6.77206255E+03  1.28307375E+03 -2.33519515E-09  5.04000001E+02
```

critic2 took 43.4 s, reading the grids included, with 16 threads (Intel(R) Xeon(R) Processor).

| Element | Valence | Mean N | Hirshfeld charge (e) | Bader charge (e) |
| --- | --- | --- | --- | --- |
| Na | 7 | 6.777 | +0.223 | +0.829 |
| Li | 3 | 2.863 | +0.137 | +0.873 |
| In | 13 | 13.029 | -0.029 | -0.212 |
| Ga | 13 | 13.022 | -0.022 | +0.013 |
| Cu | 11 | 10.997 | +0.003 | -0.236 |
| C | 4 | 4.234 | -0.234 | -0.511 |

The nominal charges are oxidation states that were assumed with the composition, and not calculated, so they need not be this structure's. Against them the mean Bader charges are Na +0.83 for +1 (83%), Li +0.87 for +1 (87%), In -0.21 for +1 (the opposite sign), Ga +0.01 for +1 (1%), Cu -0.24 for +1 (the opposite sign) and C -0.51 for -4 (13%).

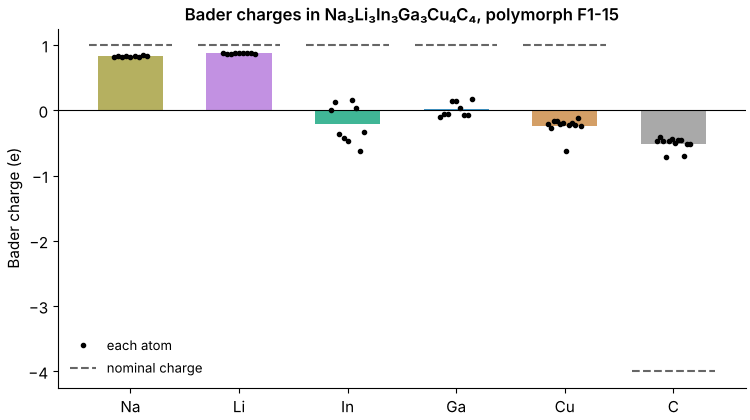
The Bader charge of each atom (dots) and each element's mean (bars), with the assumed nominal charges (dashed).

Neighbours are pairs with no third atom in the sphere that they span, and within 1.2 times either atom's nearest distance, with each distance scaled by the two covalent radii. A contact with under a fifth of the density of the densest one between the same elements is left out, as is one whose line dips twice. Along each pair's straight line the density of all electrons was interpolated, and its least value found. That lies close to the bond critical point of an unbent bond. It is low where closed shells touch, and higher where electrons are shared. Its place divides the distance into two radii.

| Pair | Distance (Å) | In the cell | Least density (e/Å³) | First radius (Å) | Second radius (Å) |
| --- | --- | --- | --- | --- | --- |
| C7–C8 | 1.252 | 1 | 2.866 | 0.75 | 0.50 |
| C1–C2 | 1.254 | 1 | 2.863 | 0.75 | 0.50 |
| C10–C9 | 1.254 | 1 | 2.851 | 0.51 | 0.74 |
| C11–C12 | 1.254 | 1 | 2.851 | 0.64 | 0.61 |
| C5–C6 | 1.255 | 1 | 2.845 | 0.63 | 0.63 |
| C3–C4 | 1.256 | 1 | 2.845 | 0.75 | 0.50 |
| Ga8–Cu7 | 2.350 | 1 | 0.423 | 1.18 | 1.18 |
| Ga5–Cu9 | 2.374 | 1 | 0.403 | 1.19 | 1.19 |
| Ga9–Cu9 | 2.385 | 1 | 0.378 | 1.19 | 1.19 |
| Ga5–Cu5 | 2.389 | 1 | 0.381 | 1.19 | 1.19 |
| Ga8–Cu12 | 2.394 | 1 | 0.381 | 1.20 | 1.20 |
| Ga3–Cu7 | 2.419 | 1 | 0.377 | 1.21 | 1.21 |
| Ga9–Cu6 | 2.424 | 1 | 0.360 | 1.21 | 1.21 |
| Ga1–Cu11 | 2.429 | 1 | 0.352 | 1.21 | 1.21 |
| Ga4–Cu1 | 2.437 | 1 | 0.344 | 1.22 | 1.22 |
| Ga4–Cu2 | 2.465 | 1 | 0.332 | 1.23 | 1.23 |
| Ga5–Cu10 | 2.472 | 1 | 0.336 | 1.24 | 1.24 |
| Ga4–Cu4 | 2.482 | 1 | 0.329 | 1.24 | 1.24 |
| Ga3–Cu2 | 2.486 | 1 | 0.332 | 1.24 | 1.24 |
| Ga5–Cu3 | 2.488 | 1 | 0.329 | 1.24 | 1.24 |
| Ga9–Cu3 | 2.497 | 1 | 0.320 | 1.25 | 1.25 |
| Ga4–Cu10 | 2.498 | 1 | 0.329 | 1.25 | 1.25 |
| Ga6–Cu1 | 2.505 | 1 | 0.313 | 1.25 | 1.25 |
| Ga6–Cu6 | 2.514 | 1 | 0.306 | 1.26 | 1.26 |
| Ga9–Cu2 | 2.517 | 1 | 0.316 | 1.26 | 1.26 |
| Ga7–Cu7 | 2.524 | 1 | 0.316 | 1.26 | 1.26 |
| Ga4–Cu6 | 2.544 | 1 | 0.299 | 1.27 | 1.27 |
| Ga2–Cu9 | 2.547 | 1 | 0.302 | 1.27 | 1.27 |
| Ga7–Cu8 | 2.562 | 1 | 0.278 | 1.28 | 1.28 |
| Ga6–Cu11 | 2.564 | 1 | 0.287 | 1.28 | 1.28 |
| Ga2–Cu1 | 2.569 | 1 | 0.293 | 1.28 | 1.28 |
| Ga3–Cu6 | 2.569 | 1 | 0.292 | 1.28 | 1.28 |
| Ga4–Cu5 | 2.594 | 1 | 0.292 | 1.30 | 1.30 |
| Ga9–Cu11 | 2.595 | 1 | 0.280 | 1.30 | 1.30 |
| Ga4–Cu12 | 2.602 | 1 | 0.288 | 1.30 | 1.30 |
| Ga6–Cu4 | 2.603 | 1 | 0.277 | 1.30 | 1.30 |
| Ga7–Cu10 | 2.610 | 1 | 0.275 | 1.30 | 1.30 |
| Ga9–Cu12 | 2.646 | 1 | 0.259 | 1.32 | 1.32 |
| Ga2–Cu8 | 2.676 | 1 | 0.250 | 1.34 | 1.34 |
| Ga9–Cu8 | 2.696 | 1 | 0.246 | 1.35 | 1.35 |
| Ga3–Cu4 | 2.702 | 1 | 0.226 | 1.35 | 1.35 |
| Ga1–Cu1 | 2.716 | 1 | 0.239 | 1.36 | 1.36 |
| Ga4–Cu11 | 2.730 | 1 | 0.233 | 1.36 | 1.36 |
| Ga9–Cu1 | 2.744 | 1 | 0.229 | 1.37 | 1.37 |
| Ga5–Cu8 | 2.750 | 1 | 0.229 | 1.38 | 1.38 |
| Ga7–Cu5 | 2.773 | 1 | 0.226 | 1.39 | 1.39 |
| Ga8–Cu9 | 2.776 | 1 | 0.198 | 1.36 | 1.42 |
| Ga5–Cu4 | 2.790 | 1 | 0.221 | 1.40 | 1.40 |
| Ga5–Cu7 | 2.812 | 1 | 0.209 | 1.41 | 1.41 |
| Ga3–Cu5 | 2.837 | 1 | 0.212 | 1.42 | 1.42 |
| Ga1–Cu4 | 2.884 | 1 | 0.193 | 1.44 | 1.44 |
| Ga6–Cu5 | 2.950 | 1 | 0.182 | 1.48 | 1.48 |
| Ga7–Cu3 | 2.961 | 1 | 0.179 | 1.51 | 1.45 |
| Cu10–Cu5 | 2.402 | 1 | 0.345 | 1.20 | 1.20 |
| Cu5–Cu6 | 2.421 | 1 | 0.335 | 1.21 | 1.21 |
| Cu12–Cu2 | 2.444 | 1 | 0.328 | 1.22 | 1.22 |
| Cu10–Cu7 | 2.447 | 1 | 0.316 | 1.22 | 1.22 |
| Cu1–Cu9 | 2.466 | 1 | 0.317 | 1.23 | 1.23 |
| Cu2–Cu6 | 2.476 | 1 | 0.312 | 1.24 | 1.24 |
| Cu10–Cu9 | 2.483 | 1 | 0.310 | 1.24 | 1.24 |
| Cu8–Cu9 | 2.499 | 1 | 0.299 | 1.25 | 1.25 |
| Cu4–Cu5 | 2.519 | 1 | 0.291 | 1.26 | 1.26 |
| Cu10–Cu4 | 2.519 | 1 | 0.293 | 1.26 | 1.26 |
| Cu11–Cu2 | 2.525 | 1 | 0.279 | 1.26 | 1.26 |
| Cu3–Cu9 | 2.528 | 1 | 0.290 | 1.26 | 1.26 |
| Cu12–Cu6 | 2.528 | 1 | 0.288 | 1.26 | 1.26 |
| Cu11–Cu4 | 2.531 | 1 | 0.280 | 1.27 | 1.27 |
| Cu12–Cu3 | 2.539 | 1 | 0.278 | 1.27 | 1.27 |
| Cu2–Cu3 | 2.544 | 1 | 0.285 | 1.27 | 1.27 |
| Cu5–Cu8 | 2.558 | 1 | 0.274 | 1.28 | 1.28 |
| Cu1–Cu12 | 2.574 | 1 | 0.261 | 1.29 | 1.29 |
| Cu4–Cu6 | 2.577 | 1 | 0.267 | 1.29 | 1.29 |
| Cu1–Cu3 | 2.592 | 1 | 0.256 | 1.30 | 1.30 |
| Cu11–Cu3 | 2.627 | 1 | 0.248 | 1.31 | 1.31 |
| Cu3–Cu8 | 2.629 | 1 | 0.244 | 1.31 | 1.31 |
| Cu10–Cu8 | 2.662 | 1 | 0.245 | 1.33 | 1.33 |
| Cu11–Cu6 | 2.665 | 1 | 0.244 | 1.33 | 1.33 |
| Cu1–Cu6 | 2.668 | 1 | 0.244 | 1.33 | 1.33 |
| Cu1–Cu11 | 2.834 | 1 | 0.190 | 1.42 | 1.42 |
| Ga3–Ga5 | 2.647 | 1 | 0.274 | 1.32 | 1.32 |
| Ga5–Ga7 | 2.683 | 1 | 0.264 | 1.34 | 1.34 |
| Ga1–Ga4 | 2.751 | 1 | 0.239 | 1.38 | 1.38 |
| Ga7–Ga8 | 2.793 | 1 | 0.230 | 1.40 | 1.40 |
| Ga7–Ga9 | 2.799 | 1 | 0.225 | 1.37 | 1.43 |
| Ga1–Ga6 | 2.806 | 1 | 0.232 | 1.40 | 1.40 |
| In1–Cu7 | 2.572 | 1 | 0.326 | 1.34 | 1.23 |
| In6–Cu10 | 2.593 | 1 | 0.309 | 1.35 | 1.24 |
| In3–Cu12 | 2.688 | 1 | 0.270 | 1.40 | 1.29 |
| In2–Cu11 | 2.699 | 1 | 0.260 | 1.40 | 1.30 |
| In2–Cu1 | 2.709 | 1 | 0.258 | 1.41 | 1.30 |
| In9–Cu2 | 2.718 | 1 | 0.262 | 1.39 | 1.33 |
| In2–Cu8 | 2.720 | 1 | 0.257 | 1.41 | 1.31 |
| In7–Cu4 | 2.736 | 1 | 0.255 | 1.42 | 1.31 |
| In3–Cu2 | 2.748 | 1 | 0.247 | 1.40 | 1.35 |
| In2–Cu3 | 2.754 | 1 | 0.246 | 1.43 | 1.32 |
| In6–Cu8 | 2.784 | 1 | 0.234 | 1.45 | 1.34 |
| In7–Cu5 | 2.789 | 1 | 0.232 | 1.45 | 1.34 |
| In9–Cu3 | 2.791 | 1 | 0.227 | 1.42 | 1.37 |
| In7–Cu8 | 2.811 | 1 | 0.231 | 1.46 | 1.35 |
| In6–Cu4 | 2.871 | 1 | 0.212 | 1.49 | 1.38 |
| In9–Cu12 | 2.884 | 1 | 0.217 | 1.47 | 1.41 |
| In1–Cu5 | 2.935 | 1 | 0.185 | 1.50 | 1.44 |
| In3–Cu6 | 2.940 | 1 | 0.193 | 1.50 | 1.44 |
| In1–Cu12 | 2.955 | 1 | 0.189 | 1.51 | 1.45 |
| In1–Cu6 | 2.985 | 1 | 0.182 | 1.52 | 1.46 |
| In4–Cu11 | 3.050 | 1 | 0.170 | 1.56 | 1.49 |
| In1–Cu10 | 3.066 | 1 | 0.174 | 1.56 | 1.50 |
| In6–Cu9 | 3.096 | 1 | 0.164 | 1.61 | 1.49 |
| In2–Cu9 | 3.104 | 1 | 0.155 | 1.58 | 1.52 |
| In5–Ga1 | 2.744 | 1 | 0.284 | 1.40 | 1.34 |
| In9–Ga8 | 2.773 | 1 | 0.256 | 1.41 | 1.36 |
| In4–Ga2 | 2.818 | 1 | 0.253 | 1.44 | 1.38 |
| In1–Ga4 | 2.831 | 1 | 0.222 | 1.44 | 1.39 |
| In4–Ga6 | 2.863 | 1 | 0.225 | 1.46 | 1.40 |
| In4–Ga1 | 2.892 | 1 | 0.223 | 1.47 | 1.42 |
| In9–Ga7 | 2.892 | 1 | 0.228 | 1.47 | 1.42 |
| In7–Ga6 | 2.924 | 1 | 0.214 | 1.49 | 1.43 |
| In5–Ga6 | 2.951 | 1 | 0.208 | 1.48 | 1.48 |
| In8–Ga2 | 2.991 | 1 | 0.200 | 1.53 | 1.47 |
| In3–Ga3 | 3.002 | 1 | 0.195 | 1.50 | 1.50 |
| In6–Ga2 | 3.038 | 1 | 0.179 | 1.55 | 1.49 |
| In2–Ga2 | 3.072 | 1 | 0.176 | 1.57 | 1.51 |
| In1–Ga7 | 3.102 | 1 | 0.170 | 1.58 | 1.52 |
| In2–In8 | 2.914 | 1 | 0.249 | 1.49 | 1.43 |
| In1–In3 | 2.940 | 1 | 0.227 | 1.47 | 1.47 |
| In6–In8 | 2.952 | 1 | 0.232 | 1.51 | 1.45 |
| In5–In7 | 2.966 | 1 | 0.228 | 1.48 | 1.48 |
| In3–In9 | 2.987 | 1 | 0.223 | 1.49 | 1.49 |
| In7–In8 | 3.043 | 1 | 0.205 | 1.55 | 1.49 |
| In2–In7 | 3.087 | 1 | 0.194 | 1.54 | 1.54 |
| In2–In4 | 3.110 | 1 | 0.174 | 1.55 | 1.55 |
| In6–In7 | 3.139 | 1 | 0.174 | 1.57 | 1.57 |
| In5–In6 | 3.147 | 1 | 0.174 | 1.54 | 1.60 |
| In6–In7 | 3.172 | 1 | 0.170 | 1.59 | 1.59 |
| Li7–C7 | 2.110 | 1 | 0.186 | 0.76 | 1.35 |
| Li4–C8 | 2.156 | 1 | 0.163 | 0.78 | 1.38 |
| Li2–C3 | 2.157 | 1 | 0.169 | 0.78 | 1.38 |
| Li1–C2 | 2.158 | 1 | 0.159 | 0.78 | 1.38 |
| Li9–C11 | 2.158 | 1 | 0.162 | 0.78 | 1.38 |
| Li3–C12 | 2.166 | 1 | 0.163 | 0.78 | 1.39 |
| Li6–C1 | 2.174 | 1 | 0.155 | 0.78 | 1.39 |
| Li6–C10 | 2.200 | 1 | 0.142 | 0.79 | 1.41 |
| Li4–C5 | 2.203 | 1 | 0.151 | 0.79 | 1.41 |
| Li8–C7 | 2.203 | 1 | 0.128 | 0.79 | 1.41 |
| Li4–C9 | 2.207 | 1 | 0.147 | 0.79 | 1.41 |
| Li1–C12 | 2.209 | 1 | 0.135 | 0.80 | 1.41 |
| Li1–C5 | 2.226 | 1 | 0.139 | 0.80 | 1.42 |
| Li8–C10 | 2.235 | 1 | 0.139 | 0.78 | 1.45 |
| Li6–C8 | 2.237 | 1 | 0.128 | 0.81 | 1.43 |
| Li9–C7 | 2.250 | 1 | 0.135 | 0.81 | 1.44 |
| Li5–C6 | 2.253 | 1 | 0.136 | 0.79 | 1.46 |
| Li8–C2 | 2.256 | 1 | 0.119 | 0.81 | 1.44 |
| Li6–C11 | 2.260 | 1 | 0.125 | 0.81 | 1.45 |
| Li5–C4 | 2.261 | 1 | 0.124 | 0.81 | 1.45 |
| Li1–C4 | 2.265 | 1 | 0.121 | 0.82 | 1.45 |
| Li5–C1 | 2.271 | 1 | 0.118 | 0.82 | 1.45 |
| Li9–C8 | 2.281 | 1 | 0.134 | 0.80 | 1.48 |
| Li3–C4 | 2.282 | 1 | 0.128 | 0.80 | 1.48 |
| Li1–C6 | 2.303 | 1 | 0.130 | 0.81 | 1.50 |
| Li3–C3 | 2.319 | 1 | 0.123 | 0.81 | 1.51 |
| Li6–C9 | 2.334 | 1 | 0.129 | 0.82 | 1.52 |
| Li7–C11 | 2.367 | 1 | 0.104 | 0.83 | 1.54 |
| Li7–C12 | 2.389 | 1 | 0.102 | 0.84 | 1.55 |
| Li2–Cu7 | 2.524 | 1 | 0.106 | 0.86 | 1.67 |
| Na8–C9 | 2.545 | 1 | 0.111 | 1.09 | 1.45 |
| Na7–C7 | 2.599 | 1 | 0.106 | 1.12 | 1.48 |
| Na3–C12 | 2.612 | 1 | 0.099 | 1.12 | 1.49 |
| Na8–C7 | 2.617 | 1 | 0.096 | 1.13 | 1.49 |
| Na7–C8 | 2.636 | 1 | 0.104 | 1.11 | 1.53 |
| Na6–C6 | 2.652 | 1 | 0.091 | 1.14 | 1.51 |
| Na5–C5 | 2.668 | 1 | 0.091 | 1.15 | 1.52 |
| Na1–C1 | 2.676 | 1 | 0.094 | 1.12 | 1.55 |
| Na2–C10 | 2.679 | 1 | 0.083 | 1.15 | 1.53 |
| Na1–C2 | 2.683 | 1 | 0.093 | 1.13 | 1.56 |
| Na8–C5 | 2.687 | 1 | 0.088 | 1.16 | 1.53 |
| Na9–C9 | 2.691 | 1 | 0.088 | 1.13 | 1.56 |
| Na6–C9 | 2.694 | 1 | 0.090 | 1.13 | 1.56 |
| Na4–C10 | 2.717 | 1 | 0.084 | 1.14 | 1.58 |
| Na2–C8 | 2.720 | 1 | 0.079 | 1.17 | 1.55 |
| Na7–C3 | 2.725 | 1 | 0.080 | 1.14 | 1.58 |
| Na8–C4 | 2.725 | 1 | 0.084 | 1.14 | 1.58 |
| Na4–C1 | 2.727 | 1 | 0.083 | 1.15 | 1.58 |
| Na4–C6 | 2.735 | 1 | 0.079 | 1.15 | 1.59 |
| Na8–C3 | 2.736 | 1 | 0.082 | 1.15 | 1.59 |
| Na8–C8 | 2.736 | 1 | 0.090 | 1.15 | 1.59 |
| Na3–C11 | 2.742 | 1 | 0.090 | 1.15 | 1.59 |
| Na9–C10 | 2.751 | 1 | 0.085 | 1.16 | 1.60 |
| Na2–C5 | 2.752 | 1 | 0.077 | 1.16 | 1.60 |
| Na4–C2 | 2.759 | 1 | 0.078 | 1.16 | 1.60 |
| Na8–C6 | 2.759 | 1 | 0.083 | 1.16 | 1.60 |
| Na5–C6 | 2.769 | 1 | 0.085 | 1.16 | 1.61 |
| Na8–C10 | 2.794 | 1 | 0.091 | 1.15 | 1.65 |
| Na3–C3 | 2.811 | 1 | 0.067 | 1.18 | 1.63 |
| Na3–C4 | 3.036 | 1 | 0.058 | 1.21 | 1.82 |
| Na7–Cu7 | 2.906 | 1 | 0.078 | 1.19 | 1.71 |
| Na3–Cu7 | 3.125 | 1 | 0.069 | 1.22 | 1.91 |
| Li9–In3 | 2.812 | 1 | 0.089 | 0.87 | 1.94 |
| Li9–In9 | 2.882 | 1 | 0.082 | 0.89 | 1.99 |
| Li2–In9 | 2.895 | 1 | 0.074 | 0.93 | 1.97 |
| Li7–In9 | 2.919 | 1 | 0.066 | 0.93 | 1.98 |
| Li3–In3 | 2.946 | 1 | 0.077 | 0.91 | 2.03 |
| Li3–In1 | 2.973 | 1 | 0.068 | 0.92 | 2.05 |
| Li7–In3 | 3.031 | 1 | 0.054 | 0.94 | 2.09 |
| Li6–Li9 | 2.563 | 1 | 0.059 | 1.05 | 1.51 |
| Li1–Li3 | 2.646 | 1 | 0.063 | 1.03 | 1.61 |
| Li7–Li8 | 2.825 | 1 | 0.060 | 1.84 | 0.99 |
| Li1–Li8 | 2.912 | 1 | 0.058 | 1.92 | 0.99 |
| Li7–Li9 | 3.129 | 1 | 0.051 | 1.00 | 2.13 |
| Li3–Li7 | 3.132 | 1 | 0.045 | 2.10 | 1.03 |
| Na3–Ga3 | 3.088 | 1 | 0.070 | 1.20 | 1.88 |
| Na7–Ga7 | 3.155 | 1 | 0.068 | 1.23 | 1.92 |
| Na7–Ga8 | 3.221 | 1 | 0.060 | 1.26 | 1.96 |
| Na1–Ga1 | 3.443 | 1 | 0.042 | 1.31 | 2.13 |
| Na9–Ga2 | 3.614 | 1 | 0.035 | 1.37 | 2.24 |
| Na6–In5 | 3.112 | 1 | 0.080 | 1.18 | 1.93 |
| Na2–In8 | 3.115 | 1 | 0.082 | 1.18 | 1.93 |
| Na1–In8 | 3.159 | 1 | 0.064 | 1.23 | 1.93 |
| Na1–In5 | 3.201 | 1 | 0.060 | 1.25 | 1.95 |
| Na5–In8 | 3.234 | 1 | 0.060 | 1.23 | 2.01 |
| Na3–In3 | 3.236 | 1 | 0.061 | 1.23 | 2.01 |
| Na9–In8 | 3.268 | 1 | 0.053 | 1.24 | 2.03 |
| Na4–In4 | 3.284 | 1 | 0.063 | 1.22 | 2.07 |
| Na3–In1 | 3.296 | 1 | 0.058 | 1.25 | 2.04 |
| Na5–In5 | 3.309 | 1 | 0.050 | 1.26 | 2.05 |
| Na7–In9 | 3.319 | 1 | 0.058 | 1.23 | 2.09 |
| Na5–In4 | 3.337 | 1 | 0.051 | 1.27 | 2.07 |
| Na9–In8 | 3.343 | 1 | 0.049 | 1.27 | 2.07 |
| Na1–In4 | 3.416 | 1 | 0.043 | 1.30 | 2.12 |
| Na5–In5 | 3.433 | 1 | 0.042 | 1.30 | 2.13 |
| Na9–In5 | 3.451 | 1 | 0.042 | 1.31 | 2.14 |
| Na1–In4 | 3.512 | 1 | 0.042 | 1.30 | 2.21 |
| Na9–In4 | 3.578 | 1 | 0.036 | 1.32 | 2.25 |
| Na9–In7 | 3.640 | 1 | 0.036 | 1.35 | 2.29 |
| Na5–In7 | 3.683 | 1 | 0.038 | 1.36 | 2.32 |
| Na1–In2 | 3.781 | 1 | 0.038 | 1.36 | 2.42 |
| Na9–In2 | 3.860 | 1 | 0.031 | 1.39 | 2.47 |
| Na9–In6 | 3.896 | 1 | 0.032 | 1.40 | 2.49 |
| Na6–Li4 | 2.759 | 1 | 0.037 | 1.43 | 1.32 |
| Na6–Li5 | 2.795 | 1 | 0.035 | 1.45 | 1.34 |
| Na2–Li4 | 2.799 | 1 | 0.038 | 1.40 | 1.40 |
| Na7–Li2 | 2.823 | 1 | 0.039 | 1.44 | 1.38 |
| Na4–Li8 | 2.902 | 1 | 0.036 | 1.45 | 1.45 |
| Na6–Li1 | 2.917 | 1 | 0.033 | 1.43 | 1.49 |
| Na2–Li6 | 2.923 | 1 | 0.033 | 1.43 | 1.49 |
| Na4–Li5 | 2.927 | 1 | 0.035 | 1.43 | 1.49 |
| Na4–Li6 | 2.936 | 1 | 0.039 | 1.41 | 1.53 |
| Na2–Li8 | 2.946 | 1 | 0.033 | 1.47 | 1.47 |
| Na4–Li1 | 3.021 | 1 | 0.036 | 1.42 | 1.60 |
| Na8–Li4 | 3.029 | 1 | 0.041 | 1.39 | 1.64 |
| Na3–Li2 | 3.087 | 1 | 0.041 | 1.39 | 1.70 |
| Na3–Li3 | 3.155 | 1 | 0.034 | 1.45 | 1.70 |
| Na3–Li5 | 3.162 | 1 | 0.029 | 1.52 | 1.64 |
| Na7–Li9 | 3.184 | 1 | 0.043 | 1.40 | 1.78 |
| Na3–Li3 | 3.248 | 1 | 0.040 | 1.40 | 1.85 |
| Na7–Li4 | 3.249 | 1 | 0.035 | 1.43 | 1.82 |
| Na3–Li9 | 3.324 | 1 | 0.037 | 1.40 | 1.93 |
| Na8–Li4 | 3.340 | 1 | 0.042 | 1.37 | 1.97 |
| Na8–Li8 | 3.419 | 1 | 0.043 | 1.37 | 2.05 |
| Na7–Li3 | 3.531 | 1 | 0.031 | 1.45 | 2.08 |
| Na2–Na8 | 3.254 | 1 | 0.024 | 1.63 | 1.63 |
| Na6–Na8 | 3.278 | 1 | 0.028 | 1.64 | 1.64 |
| Na7–Na8 | 3.464 | 1 | 0.027 | 1.91 | 1.56 |
| Na4–Na5 | 3.513 | 1 | 0.022 | 1.79 | 1.72 |
| Na2–Na5 | 3.569 | 1 | 0.028 | 1.93 | 1.64 |
| Na5–Na6 | 3.595 | 1 | 0.021 | 1.80 | 1.80 |
| Na1–Na4 | 3.608 | 1 | 0.022 | 1.70 | 1.91 |
| Na4–Na9 | 3.638 | 1 | 0.021 | 1.96 | 1.67 |
| Na1–Na2 | 3.640 | 1 | 0.026 | 2.00 | 1.64 |
| Na1–Na4 | 3.717 | 1 | 0.025 | 1.64 | 2.08 |
| Na2–Na9 | 3.720 | 1 | 0.027 | 2.16 | 1.56 |
| Na6–Na9 | 3.767 | 1 | 0.026 | 2.22 | 1.54 |
| Na5–Na6 | 3.768 | 1 | 0.026 | 1.58 | 2.19 |
| Na1–Na6 | 3.824 | 1 | 0.028 | 2.26 | 1.57 |
| Na2–Na9 | 3.839 | 1 | 0.024 | 2.15 | 1.69 |
| Na3–Na7 | 3.871 | 1 | 0.027 | 2.28 | 1.59 |
| Na5–Na9 | 4.208 | 1 | 0.025 | 2.65 | 1.56 |

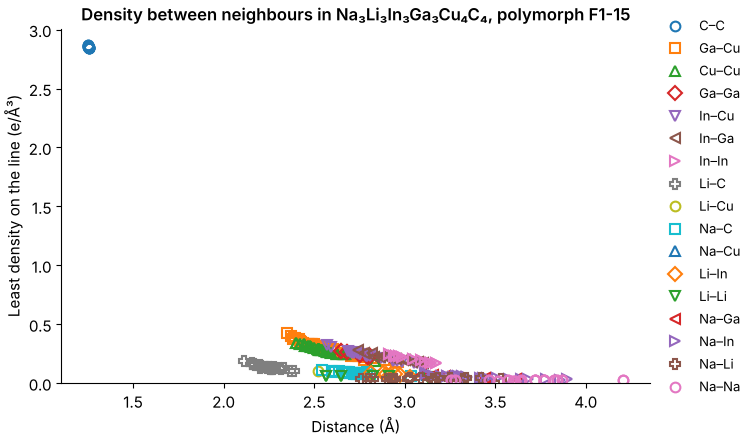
The least electron density on the straight line between each pair of neighbours, against their distance.

This is the density in e/Å³ along the densest contact of each pair of elements, against the share of the way from the first atom to the second.

| Share | C–C, 1.25 Å | Ga–Cu, 2.35 Å | Cu–Cu, 2.40 Å | Ga–Ga, 2.65 Å | In–Cu, 2.57 Å | In–Ga, 2.74 Å | In–In, 2.91 Å | Li–C, 2.11 Å | Li–Cu, 2.52 Å | Na–C, 2.54 Å | Na–Cu, 2.91 Å | Li–In, 2.81 Å | Li–Li, 2.65 Å | Na–Ga, 3.09 Å | Na–In, 3.12 Å | Na–Li, 3.42 Å | Na–Na, 3.28 Å |
| --- | --- | --- | --- | --- | --- | --- | --- | --- | --- | --- | --- | --- | --- | --- | --- | --- | --- |
| 0.15 | 15.7 | 29 | 25 | 19.4 | 21.6 | 19.5 | 17.4 | 3.19 | 1.75 | 8.81 | 5.82 | 1.16 | 1.47 | 4.69 | 4.55 | 3.17 | 3.75 |
| 0.20 | 5.97 | 9.7 | 9.43 | 5.58 | 11.2 | 8.94 | 7.07 | 1.16 | 0.553 | 3.27 | 1.85 | 0.338 | 0.441 | 1.39 | 1.33 | 0.829 | 1.03 |
| 0.25 | 3.56 | 3.34 | 3.49 | 1.82 | 4.63 | 3.42 | 2.55 | 0.471 | 0.209 | 1.2 | 0.605 | 0.131 | 0.155 | 0.43 | 0.414 | 0.235 | 0.3 |
| 0.30 | 3 | 1.39 | 1.47 | 0.784 | 1.92 | 1.38 | 1.03 | 0.242 | 0.118 | 0.463 | 0.22 | 0.09 | 0.0811 | 0.156 | 0.155 | 0.0838 | 0.1 |
| 0.35 | 2.89 | 0.763 | 0.751 | 0.457 | 0.914 | 0.66 | 0.528 | 0.186 | 0.106 | 0.204 | 0.105 | 0.094 | 0.0649 | 0.0812 | 0.0887 | 0.0482 | 0.0457 |
| 0.40 | 2.87 | 0.538 | 0.479 | 0.335 | 0.533 | 0.402 | 0.344 | 0.204 | 0.12 | 0.122 | 0.0786 | 0.113 | 0.0633 | 0.0698 | 0.0848 | 0.0433 | 0.0319 |
| 0.45 | 2.88 | 0.45 | 0.371 | 0.287 | 0.384 | 0.31 | 0.271 | 0.262 | 0.146 | 0.113 | 0.0839 | 0.141 | 0.0648 | 0.0805 | 0.103 | 0.0459 | 0.0285 |
| 0.50 | 2.87 | 0.423 | 0.345 | 0.274 | 0.331 | 0.284 | 0.249 | 0.35 | 0.186 | 0.14 | 0.105 | 0.182 | 0.0659 | 0.103 | 0.136 | 0.0503 | 0.0278 |
| 0.55 | 2.87 | 0.448 | 0.372 | 0.289 | 0.333 | 0.297 | 0.261 | 0.476 | 0.247 | 0.197 | 0.141 | 0.246 | 0.066 | 0.137 | 0.185 | 0.0544 | 0.0285 |
| 0.60 | 2.87 | 0.557 | 0.481 | 0.34 | 0.395 | 0.345 | 0.326 | 0.655 | 0.359 | 0.285 | 0.201 | 0.361 | 0.0657 | 0.187 | 0.264 | 0.0569 | 0.0319 |
| 0.65 | 2.88 | 0.85 | 0.751 | 0.463 | 0.577 | 0.452 | 0.506 | 0.908 | 0.596 | 0.418 | 0.319 | 0.608 | 0.0677 | 0.271 | 0.414 | 0.0578 | 0.0457 |
| 0.70 | 3 | 1.63 | 1.46 | 0.789 | 1.07 | 0.719 | 1.02 | 1.24 | 1.17 | 0.62 | 0.602 | 1.24 | 0.0837 | 0.436 | 0.775 | 0.0585 | 0.1 |
| 0.75 | 3.55 | 3.85 | 3.47 | 1.83 | 2.51 | 1.55 | 2.55 | 1.62 | 2.78 | 0.893 | 1.4 | 3.04 | 0.156 | 0.886 | 1.84 | 0.0676 | 0.3 |
| 0.80 | 5.95 | 10.2 | 9.38 | 5.58 | 7.05 | 4.67 | 7.09 | 2.05 | 7.73 | 1.22 | 4.1 | 8.12 | 0.437 | 2.59 | 5.31 | 0.132 | 1.03 |
| 0.85 | 15.7 | 26.4 | 24.8 | 19.4 | 20.5 | 16.9 | 17.4 | 3 | 21.8 | 1.65 | 13.8 | 18.6 | 1.46 | 10.4 | 14.8 | 0.503 | 3.75 |

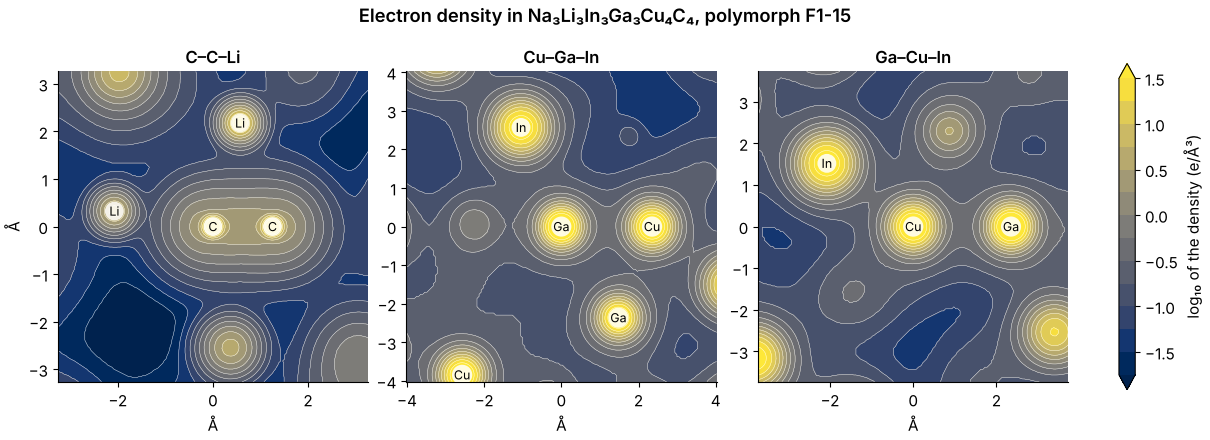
The density of all electrons in planes through C–C–Li, Cu–Ga–In and Ga–Cu–In, with contours a quarter of a decade apart. Atoms within 0.35 Å of a plane are labelled.

The electron localisation function, ELF, is near 1 where electrons pair, 0.5 in a uniform gas, and near 0 between closed shells. It was found from the smooth valence orbitals on a grid of 40×60×108 points, so it is only qualitative near a nucleus, and means nothing inside the cores. These are its values along the same lines.

| Share | C–C | Ga–Cu | Cu–Cu | Ga–Ga | In–Cu | In–Ga | In–In | Li–C | Li–Cu | Na–C | Na–Cu | Li–In | Li–Li | Na–Ga | Na–In | Na–Li | Na–Na |
| --- | --- | --- | --- | --- | --- | --- | --- | --- | --- | --- | --- | --- | --- | --- | --- | --- | --- |
| 0.25 | 0.55 | 0.22 | 0.16 | 0.22 | 0.14 | 0.17 | 0.21 | 0.36 | 0.10 | 0.34 | 0.30 | 0.01 | 0.05 | 0.26 | 0.23 | 0.15 | 0.22 |
| 0.30 | 0.72 | 0.34 | 0.22 | 0.30 | 0.24 | 0.25 | 0.27 | 0.05 | 0.02 | 0.23 | 0.10 | 0.03 | 0.00 | 0.05 | 0.06 | 0.02 | 0.04 |
| 0.35 | 0.82 | 0.42 | 0.21 | 0.32 | 0.27 | 0.24 | 0.26 | 0.04 | 0.06 | 0.06 | 0.02 | 0.16 | 0.03 | 0.02 | 0.02 | 0.01 | 0.01 |
| 0.40 | 0.87 | 0.44 | 0.20 | 0.32 | 0.26 | 0.22 | 0.29 | 0.23 | 0.22 | 0.02 | 0.03 | 0.45 | 0.05 | 0.05 | 0.14 | 0.03 | 0.01 |
| 0.45 | 0.90 | 0.44 | 0.23 | 0.38 | 0.27 | 0.29 | 0.38 | 0.65 | 0.35 | 0.05 | 0.12 | 0.59 | 0.08 | 0.21 | 0.49 | 0.04 | 0.02 |
| 0.50 | 0.90 | 0.41 | 0.26 | 0.43 | 0.31 | 0.43 | 0.41 | 0.90 | 0.36 | 0.24 | 0.22 | 0.55 | 0.09 | 0.42 | 0.69 | 0.06 | 0.02 |
| 0.55 | 0.90 | 0.32 | 0.24 | 0.39 | 0.29 | 0.50 | 0.32 | 0.95 | 0.30 | 0.51 | 0.26 | 0.43 | 0.08 | 0.52 | 0.64 | 0.06 | 0.02 |
| 0.60 | 0.87 | 0.23 | 0.20 | 0.33 | 0.22 | 0.46 | 0.23 | 0.96 | 0.24 | 0.65 | 0.24 | 0.32 | 0.05 | 0.47 | 0.47 | 0.06 | 0.01 |
| 0.65 | 0.82 | 0.22 | 0.21 | 0.33 | 0.20 | 0.42 | 0.23 | 0.96 | 0.23 | 0.70 | 0.20 | 0.30 | 0.03 | 0.39 | 0.34 | 0.05 | 0.01 |
| 0.70 | 0.72 | 0.21 | 0.22 | 0.31 | 0.21 | 0.40 | 0.25 | 0.95 | 0.24 | 0.71 | 0.21 | 0.29 | 0.00 | 0.37 | 0.32 | 0.03 | 0.04 |
| 0.75 | 0.54 | 0.15 | 0.16 | 0.22 | 0.18 | 0.30 | 0.20 | 0.93 | 0.20 | 0.67 | 0.22 | 0.20 | 0.06 | 0.33 | 0.27 | 0.01 | 0.23 |

| Pair | Mean ELF where the density is least |
| --- | --- |
| C–C | 0.88 |
| Ga–Cu | 0.35 |
| Cu–Cu | 0.25 |
| Ga–Ga | 0.43 |
| In–Cu | 0.28 |
| In–Ga | 0.38 |
| In–In | 0.36 |
| Li–C | 0.04 |
| Li–Cu | 0.05 |
| Na–C | 0.03 |
| Na–Cu | 0.05 |
| Li–In | 0.04 |
| Li–Li | 0.03 |
| Na–Ga | 0.04 |
| Na–In | 0.04 |
| Na–Li | 0.03 |
| Na–Na | 0.05 |

Its maxima above 0.6 that lie over 0.45 Å from every nucleus mark bonding pairs, lone pairs, or the closed outer shell of an anion or a cation. One this close to a heavy atom can lie inside its core. In a void with almost no density the function is unreliable. This is the highest beside each site.

| Nearest site | ELF | Fractional position | Distance (Å) | Next nearest | Its distance (Å) |
| --- | --- | --- | --- | --- | --- |
| C3 | 0.96 | 0.275 0.083 0.222 | 0.83 | Li2 | 1.39 |
| C7 | 0.96 | 0.750 0.750 0.269 | 0.77 | Li7 | 1.38 |
| C6 | 0.96 | 0.075 0.300 0.444 | 0.83 | Li5 | 1.53 |
| C9 | 0.96 | 0.325 0.983 0.454 | 0.87 | Li4 | 1.57 |
| C11 | 0.96 | 0.175 0.600 0.315 | 0.85 | Li9 | 1.52 |
| C12 | 0.96 | 0.725 0.400 0.296 | 0.88 | Li3 | 1.40 |
| C1 | 0.96 | 0.350 0.600 0.463 | 0.79 | Li6 | 1.64 |
| C2 | 0.96 | 0.675 0.433 0.454 | 0.86 | Li1 | 1.49 |
| C10 | 0.96 | 0.950 0.717 0.454 | 0.89 | Li8 | 1.53 |
| C5 | 0.96 | 0.650 0.083 0.444 | 0.87 | Li4 | 1.46 |
| C8 | 0.96 | 0.500 0.867 0.361 | 0.76 | Li4 | 1.50 |
| C4 | 0.96 | 0.375 0.267 0.361 | 0.79 | Li5 | 1.71 |
| In3 | 0.81 | 0.400 0.483 0.222 | 1.85 | Li9 | 1.85 |
| In9 | 0.76 | 0.175 0.783 0.213 | 1.83 | Li9 | 1.87 |
| In5 | 0.75 | 0.525 0.233 0.583 | 1.77 | Na6 | 1.81 |
| In8 | 0.75 | 0.800 0.967 0.583 | 1.77 | Na2 | 1.85 |
| In4 | 0.74 | 0.975 0.450 0.602 | 1.76 | Na4 | 1.91 |
| Li3 | 0.66 | 0.675 0.250 0.176 | 1.75 | In1 | 1.79 |
| Ga8 | 0.65 | 0.800 0.917 0.139 | 1.44 | Cu7 | 1.81 |
| Ga3 | 0.64 | 0.075 0.183 0.111 | 1.45 | Li2 | 1.78 |
| Ga7 | 0.64 | 0.325 0.950 0.102 | 1.42 | Li2 | 1.80 |

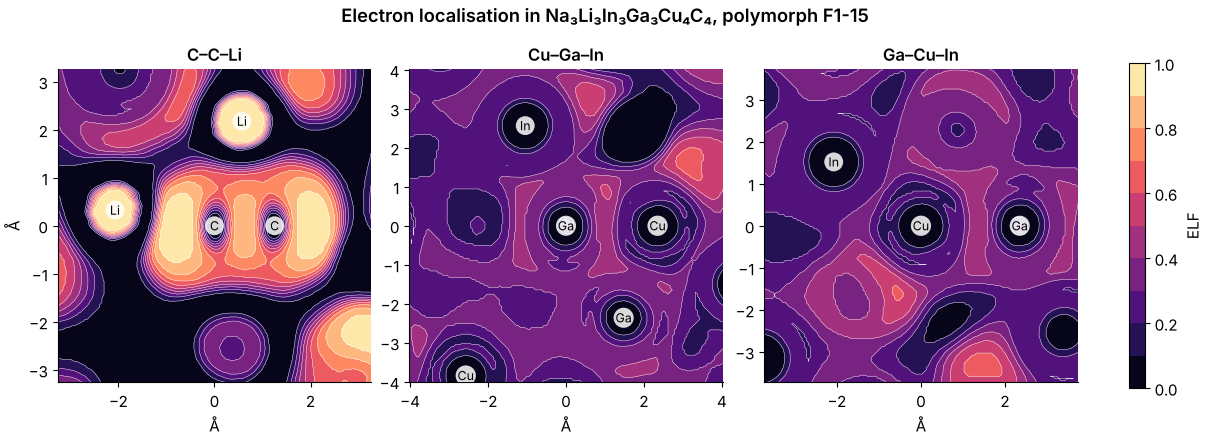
The electron localisation function of the valence electrons in planes through C–C–Li, Cu–Ga–In and Ga–Cu–In. Atoms within 0.35 Å of a plane are labelled, and values inside their cores mean nothing. Any specks or ragged edges where the density is low are numerical noise.

VASP averages an electron's electrostatic energy in the smooth density over a small sphere round each nucleus. Between atoms of one element, a lower energy tends to bind the core electrons more tightly. It isn't a core level, which also feels exchange and correlation, and the true shape of the atom's own shells inside its sphere. So calculated core levels can split by more or less. These are VASP's values in eV, with the atoms in order of atomic number.

```
 average (electrostatic) potential at core
       1 -41.7885       2 -42.2402       3 -42.5104       4 -41.8734       5 -42.3091
       6 -41.8095       7 -42.3651       8 -42.2396       9 -42.2379      10-117.5163
      11-117.4988      12-118.0073      13-117.8866      14-117.4837      15-117.5229
      16-117.7726      17-117.7667      18-117.4594      19-117.4333      20-117.9773
      21-117.9791      22 -51.1094      23 -51.0537      24 -51.1305      25 -51.0967
      26 -51.2267      27 -51.0107      28 -51.0745      29 -50.9170      30 -51.1908
      31 -61.5188      32 -61.4727      33 -61.4235      34 -61.4874      35 -61.4632
      36 -61.6535      37 -61.5568      38 -61.4569      39 -61.4683      40 -61.5363
      41 -61.4637      42 -61.5019      43 -71.2278      44 -71.0543      45 -71.0788
      46 -71.1653      47 -71.1728      48 -71.2111      49 -71.1608      50 -71.1366
      51 -71.1765      52 -80.2595      53 -80.2092      54 -80.1289      55 -80.0887
      56 -80.0773      57 -80.2124      58 -80.2194      59 -80.0181      60 -80.0498
```

| Site | Energy at the core (eV) | Below the element's mean (eV) | Madelung potential of the Bader charges (V) | Of the nominal charges (V) |
| --- | --- | --- | --- | --- |
| Na1 | -51.109 | +0.02 | -1.28 | -28.57 |
| Na2 | -51.054 | -0.04 | +6.59 | -114.76 |
| Na3 | -51.130 | +0.04 | +1.06 | -53.36 |
| Na4 | -51.097 | +0.01 | +6.90 | -107.85 |
| Na5 | -51.227 | +0.14 | -0.31 | -34.83 |
| Na6 | -51.011 | -0.08 | +7.17 | -112.97 |
| Na7 | -51.075 | -0.02 | +1.16 | -52.49 |
| Na8 | -50.917 | -0.17 | +6.98 | -144.36 |
| Na9 | -51.191 | +0.10 | -1.60 | -28.37 |
| Li1 | -41.788 | -0.36 | +7.56 | -157.08 |
| Li2 | -42.240 | +0.09 | -4.45 | -8.30 |
| Li3 | -42.510 | +0.36 | +2.82 | -85.31 |
| Li4 | -41.873 | -0.28 | +7.44 | -152.53 |
| Li5 | -42.309 | +0.16 | +7.53 | -154.40 |
| Li6 | -41.809 | -0.34 | +7.46 | -156.77 |
| Li7 | -42.365 | +0.21 | +1.02 | -74.04 |
| Li8 | -42.240 | +0.09 | +7.10 | -158.07 |
| Li9 | -42.238 | +0.09 | +3.63 | -94.51 |
| In1 | -80.260 | +0.12 | -6.84 | +53.23 |
| In2 | -80.209 | +0.07 | -12.96 | +87.88 |
| In3 | -80.129 | -0.01 | +0.19 | +24.80 |
| In4 | -80.089 | -0.05 | +0.15 | +35.25 |
| In5 | -80.077 | -0.06 | +2.97 | +20.14 |
| In6 | -80.212 | +0.07 | -12.94 | +87.50 |
| In7 | -80.219 | +0.08 | -10.83 | +81.60 |
| In8 | -80.018 | -0.12 | +4.23 | +19.81 |
| In9 | -80.050 | -0.09 | -0.79 | +31.80 |
| Ga1 | -71.228 | +0.07 | -10.11 | +81.41 |
| Ga2 | -71.054 | -0.10 | -11.10 | +84.58 |
| Ga3 | -71.079 | -0.07 | -10.42 | +76.96 |
| Ga4 | -71.165 | +0.01 | -18.36 | +112.55 |
| Ga5 | -71.173 | +0.02 | -16.67 | +106.18 |
| Ga6 | -71.211 | +0.06 | -14.21 | +96.66 |
| Ga7 | -71.161 | +0.01 | -10.74 | +81.81 |
| Ga8 | -71.137 | -0.02 | -7.55 | +58.04 |
| Ga9 | -71.177 | +0.02 | -17.98 | +106.81 |
| Cu1 | -61.519 | +0.02 | -14.99 | +112.34 |
| Cu2 | -61.473 | -0.03 | -12.44 | +92.59 |
| Cu3 | -61.423 | -0.08 | -15.28 | +109.22 |
| Cu4 | -61.487 | -0.01 | -14.94 | +112.14 |
| Cu5 | -61.463 | -0.04 | -14.63 | +111.57 |
| Cu6 | -61.654 | +0.15 | -15.30 | +109.27 |
| Cu7 | -61.557 | +0.06 | -1.26 | +53.86 |
| Cu8 | -61.457 | -0.04 | -14.18 | +111.04 |
| Cu9 | -61.468 | -0.03 | -15.27 | +113.04 |
| Cu10 | -61.536 | +0.04 | -14.87 | +110.23 |
| Cu11 | -61.464 | -0.04 | -15.54 | +111.04 |
| Cu12 | -61.502 | 0.00 | -11.62 | +86.47 |
| C1 | -117.516 | -0.18 | +18.33 | -105.82 |
| C2 | -117.499 | -0.19 | +17.76 | -105.78 |
| C3 | -118.007 | +0.32 | +13.86 | -73.43 |
| C4 | -117.887 | +0.19 | +20.01 | -105.58 |
| C5 | -117.484 | -0.21 | +18.02 | -107.96 |
| C6 | -117.523 | -0.17 | +17.51 | -108.46 |
| C7 | -117.773 | +0.08 | +17.25 | -90.47 |
| C8 | -117.767 | +0.07 | +18.41 | -108.62 |
| C9 | -117.459 | -0.23 | +15.90 | -104.93 |
| C10 | -117.433 | -0.26 | +18.88 | -106.59 |
| C11 | -117.977 | +0.29 | +18.21 | -99.05 |
| C12 | -117.979 | +0.29 | +17.83 | -96.27 |

The Madelung potentials are Ewald sums over point charges at the other nuclei. A higher one binds electrons more tightly, but it leaves out the atom's own charge and the shapes of its neighbours, so it need not follow small shifts. Their energy, E = ½ Σ qV, is -0.24 eV per atom with the Bader charges and 46.78 with the nominal ones.

Maxima of the density away from the nuclei hold 0.076 electrons per atom, which are counted for no atom.

## Thermal expansion and heat capacity of polymorph F1-15

The phonons here are calculated in the learned interatomic potential that was used for the structure search.

A harmonic crystal doesn't expand. A real one does because its frequencies change with strain, so that straining it can lower the phonons' free energy at the cost of some elastic energy. Two routes are taken. The first expands to first order about the static structure, which gives every direction. The second finds the least of the free energy over several volumes, which also gives the bulk modulus against temperature, but it keeps the static shape of the cell at each volume. Neither includes the change of frequency that the phonons' own amplitudes bring.

### Polymorph F1-15

The structure (P1, 60 atoms) was taken from DFT and relaxed again in the learned potential, since phonons need a structure at rest in the forces that are used. Its volume went from 16.725 to 16.907 Å³ per atom, a change of 1.1%, and the furthest that an atom moved within the cell was 0.156 Å. The conventional cell is then a = 6.317, b = 9.550 and c = 17.490 Å, with α = 91.7°, β = 96.5° and γ = 104.2°.

The force constants come from moving each of the 60 atoms of the primitive cell by ±0.02 Å along three axes, in a supercell of 2520 atoms whose shortest repeat is 36.2 Å. On a mesh of 10×6×4 wave vectors, which avoids Γ, the frequencies reach 56.71 THz and average 7.06 THz. The lowest is 0.25 THz, so none is imaginary.

The mesh's modes are spread as follows, per atom of the crystal. Each mode is divided among the elements by their shares of its kinetic energy.

| Frequency (THz) | All | Li | C | Na | Cu | Ga | In |
| --- | --- | --- | --- | --- | --- | --- | --- |
| 0.00 to 1.89 | 0.3024 | 0.0023 | 0.0047 | 0.0139 | 0.0673 | 0.0752 | 0.1390 |
| 1.89 to 3.78 | 0.7849 | 0.0168 | 0.0396 | 0.1953 | 0.1731 | 0.1537 | 0.2063 |
| 3.78 to 5.67 | 0.7483 | 0.0422 | 0.1016 | 0.1844 | 0.1965 | 0.1306 | 0.0930 |
| 5.67 to 7.56 | 0.4397 | 0.0492 | 0.1241 | 0.0415 | 0.1407 | 0.0735 | 0.0107 |
| 7.56 to 9.45 | 0.2349 | 0.0452 | 0.1403 | 0.0096 | 0.0221 | 0.0170 | 0.0006 |
| 9.45 to 11.34 | 0.1710 | 0.1133 | 0.0544 | 0.0029 | 0.0002 | 0.0000 | 0.0002 |
| 11.34 to 13.23 | 0.1322 | 0.1095 | 0.0209 | 0.0016 | 0.0001 | 0.0000 | 0.0001 |
| 13.23 to 15.13 | 0.0867 | 0.0715 | 0.0143 | 0.0009 | 0.0000 | 0.0000 | 0.0000 |
| 54.83 to 56.72 | 0.1000 | 0.0000 | 0.1000 | 0.0000 | 0.0000 | 0.0000 | 0.0000 |

#### Heat capacity and entropy

With x = hν/kT, a mode adds k·x²eˣ/(eˣ − 1)² to the heat capacity, k[x/(eˣ − 1) − ln(1 − e⁻ˣ)] to the entropy, and hν/2 + kT ln(1 − e⁻ˣ) to the free energy. These are averaged over the mesh, and given per atom. The mean square frequency is 143.48 THz², which corresponds to a Debye temperature of (h/k)·√(5⟨ν²⟩/3) = 742 K.

| T (K) | Free energy (meV) | Energy (meV) | Entropy (k) | Cv (k) | Cv (J/(g K)) |
| --- | --- | --- | --- | --- | --- |
| 0 | 43.81 | 43.81 | 0.0000 | 0.0000 | 0.0000 |
| 30 | 43.64 | 44.19 | 0.2124 | 0.4296 | 0.0755 |
| 40 | 43.39 | 44.67 | 0.3701 | 0.6794 | 0.1195 |
| 50 | 43.00 | 45.36 | 0.5480 | 0.9218 | 0.1621 |
| 75 | 41.31 | 47.92 | 1.0227 | 1.4274 | 0.2510 |
| 100 | 38.60 | 51.41 | 1.4859 | 1.7893 | 0.3146 |
| 125 | 34.93 | 55.55 | 1.9143 | 2.0461 | 0.3598 |
| 150 | 30.38 | 60.17 | 2.3046 | 2.2306 | 0.3922 |
| 200 | 18.95 | 70.34 | 2.9818 | 2.4656 | 0.4336 |
| 250 | 4.84 | 81.27 | 3.5477 | 2.6002 | 0.4572 |
| 300 | −11.51 | 92.67 | 4.0297 | 2.6831 | 0.4718 |
| 350 | −29.79 | 104.36 | 4.4477 | 2.7379 | 0.4815 |
| 400 | −49.76 | 116.24 | 4.8159 | 2.7768 | 0.4883 |
| 450 | −71.23 | 128.27 | 5.1448 | 2.8061 | 0.4934 |
| 500 | −94.05 | 140.41 | 5.4417 | 2.8292 | 0.4975 |
| 600 | −143.24 | 164.95 | 5.9607 | 2.8638 | 0.5036 |
| 700 | −196.56 | 189.74 | 6.4042 | 2.8890 | 0.5080 |
| 800 | −253.45 | 214.72 | 6.7912 | 2.9081 | 0.5114 |
| 900 | −313.48 | 239.85 | 7.1347 | 2.9229 | 0.5140 |
| 1000 | −376.32 | 265.09 | 7.4433 | 2.9346 | 0.5160 |

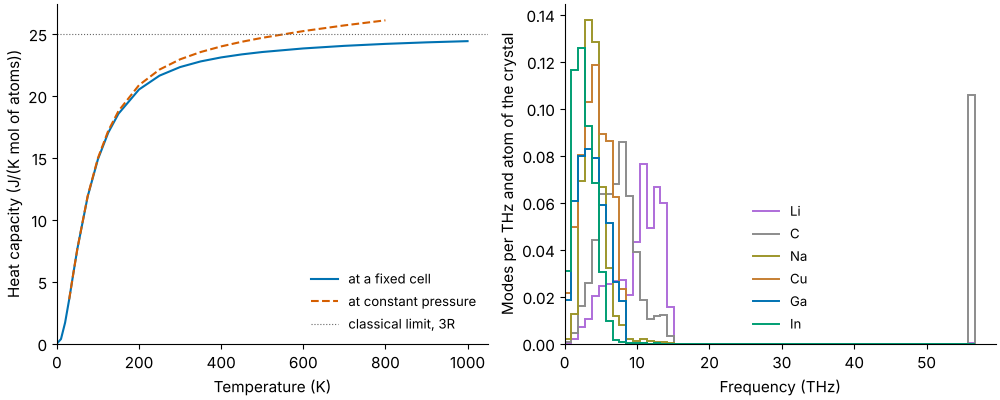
The lattice's heat capacity in F1-15 (left), and the density of the phonons from which it comes, divided among the elements by their shares of each mode's kinetic energy (right). The curve at constant pressure ends before the strain from warming passes 1.7% in the mean or 3% in one direction.

#### Stiffness

The cell was strained by ±0.6% in each of the six Voigt directions, with shears as engineering strains, and its atoms were relaxed each time. x, y and z are the Cartesian axes in which the conventional cell's unit vectors are a = (1.000, −0.002, 0.001), b = (−0.243, 0.970, 0.000), c = (−0.114, −0.060, 0.992). Stresses are in GPa, and positive in tension.

| Strain | xx | yy | zz | yz | xz | xy | Energy (meV/atom) | Largest shift (Å) |
| --- | --- | --- | --- | --- | --- | --- | --- | --- |
| +xx | 0.458 | 0.219 | 0.147 | 0.000 | 0.011 | −0.008 | 0.147 | 0.021 |
| −xx | −0.474 | −0.225 | −0.156 | 0.000 | −0.012 | 0.010 | 0.150 | 0.020 |
| +yy | 0.219 | 0.465 | 0.147 | 0.011 | −0.005 | 0.003 | 0.148 | 0.030 |
| −yy | −0.225 | −0.477 | −0.153 | −0.011 | 0.005 | −0.003 | 0.151 | 0.032 |
| +zz | 0.149 | 0.147 | 0.370 | 0.006 | −0.003 | 0.000 | 0.118 | 0.024 |
| −zz | −0.154 | −0.152 | −0.387 | −0.007 | 0.003 | 0.001 | 0.122 | 0.023 |
| +yz | −0.001 | 0.010 | 0.005 | 0.108 | 0.015 | −0.003 | 0.035 | 0.022 |
| −yz | −0.001 | −0.012 | −0.008 | −0.109 | −0.015 | 0.002 | 0.035 | 0.022 |
| +xz | 0.010 | −0.005 | −0.004 | 0.015 | 0.106 | 0.004 | 0.034 | 0.013 |
| −xz | −0.013 | 0.005 | 0.002 | −0.015 | −0.106 | −0.004 | 0.034 | 0.014 |
| +xy | −0.010 | 0.002 | −0.001 | −0.003 | 0.004 | 0.146 | 0.047 | 0.019 |
| −xy | 0.007 | −0.004 | −0.001 | 0.002 | −0.004 | −0.150 | 0.048 | 0.021 |

Each column of the stiffness is the difference between two such stresses over 0.012. So C₁₁ = (0.458 − (−0.474))/0.012 = 77.7 GPa. Making the matrix symmetric and giving it the relaxed structure's symmetry changes no entry by more than 0.1 GPa.

| C (GPa) | xx | yy | zz | yz | xz | xy |
| --- | --- | --- | --- | --- | --- | --- |
| xx | 77.7 | 37.0 | 25.2 | 0.0 | 1.9 | −1.5 |
| yy | 37.0 | 78.5 | 25.0 | 1.8 | −0.8 | 0.5 |
| zz | 25.2 | 25.0 | 63.1 | 1.1 | −0.5 | 0.0 |
| yz | 0.0 | 1.8 | 1.1 | 18.0 | 2.5 | −0.5 |
| xz | 1.9 | −0.8 | −0.5 | 2.5 | 17.7 | 0.7 |
| xy | −1.5 | 0.5 | 0.0 | −0.5 | 0.7 | 24.6 |

Its least eigenvalue is 15.0 GPa, so it resists every strain. Its inverse is the compliance S, and one over the sum of S's upper left nine entries is the static bulk modulus under even pressure, 42.6 GPa.

#### Grüneisen parameters

The force constants were calculated again in each of the twelve strained cells. A mode with eigenvector e and angular frequency ω then has γᵢ = −⟨e|∂D/∂εᵢ|e⟩/(2ω²) = −∂ln ω/∂εᵢ, where D is the dynamical matrix, and its volume parameter is the mean of γ along x, y and z. The optical modes at Γ are these. Modes within 0.005 THz share their mean. No separate long-range electric term is added to the phonons, so the splitting of longitudinal from transverse optical modes is missing at Γ and rough near it.

| Mode | THz | Mostly | γ xx | γ yy | γ zz | γ volume |
| --- | --- | --- | --- | --- | --- | --- |
| 4 | 0.64 | In 59% | 6.36 | 9.95 | 5.12 | 7.14 |
| 5 | 0.67 | Cu 49% | 10.71 | −26.56 | −17.29 | −11.05 |
| 6 | 0.92 | In 45% | −1.10 | −1.72 | 3.87 | 0.35 |
| 7 | 0.98 | In 57% | 1.79 | 2.61 | 1.72 | 2.04 |
| 8 | 1.04 | In 40% | 1.32 | −4.84 | 1.33 | −0.73 |
| 9 | 1.08 | In 53% | 0.44 | −0.52 | 0.57 | 0.16 |
| 10 | 1.23 | In 37% | 1.13 | 1.20 | 1.26 | 1.20 |
| 11 | 1.28 | In 41% | 2.16 | 0.17 | 1.04 | 1.12 |
| 12 | 1.28 | In 39% | 0.85 | 0.57 | 2.46 | 1.29 |
| 13 | 1.40 | Ga 34% | 0.96 | 0.21 | 2.20 | 1.12 |
| 14 | 1.42 | Ga 44% | 1.18 | 0.95 | 1.66 | 1.27 |
| 15 | 1.63 | In 48% | 1.40 | 0.56 | 1.71 | 1.22 |
| 16 | 1.70 | In 51% | 0.82 | 1.00 | 1.43 | 1.09 |
| 17 | 1.71 | In 36% | 1.54 | 0.59 | 0.23 | 0.79 |
| 18 | 1.79 | Cu 34% | 1.45 | −0.08 | 2.62 | 1.33 |
| 19 | 1.81 | In 51% | 1.16 | 0.66 | 1.66 | 1.16 |
| 20 | 1.85 | In 58% | 0.76 | 1.50 | 1.64 | 1.30 |
| 21 | 1.91 | In 44% | 0.77 | 1.59 | 1.22 | 1.19 |
| 22 | 2.01 | In 38% | 0.64 | 1.39 | 1.52 | 1.18 |
| 23 | 2.04 | In 56% | 0.68 | 1.56 | 2.00 | 1.41 |
| 24 | 2.10 | In 53% | 1.25 | 0.89 | 1.49 | 1.21 |
| 25 | 2.15 | In 48% | 1.39 | 2.34 | 1.11 | 1.61 |
| 26 | 2.19 | Ga 36% | 1.02 | 1.53 | 1.05 | 1.20 |
| 27 | 2.26 | Ga 32% | 1.26 | 0.88 | 0.91 | 1.01 |
| 28 | 2.31 | In 41% | 1.33 | 0.72 | 0.84 | 0.96 |
| 29 | 2.33 | In 37% | 1.86 | 1.12 | 1.55 | 1.51 |
| 30 | 2.38 | In 31% | 0.76 | 0.68 | 1.65 | 1.03 |
| 31 | 2.41 | In 48% | 1.16 | 1.12 | 0.98 | 1.09 |
| 32 | 2.46 | In 31% | 2.08 | 2.11 | 1.20 | 1.80 |
| 33 | 2.51 | Na 49% | 3.09 | 2.89 | 1.70 | 2.56 |
| 34 | 2.53 | In 31% | 2.07 | 1.33 | 1.08 | 1.49 |
| 35 | 2.58 | In 39% | 1.02 | 1.50 | 1.25 | 1.25 |
| 36 | 2.66 | In 27% | 1.41 | 1.79 | 1.26 | 1.49 |
| 37 | 2.67 | Na 37% | 2.53 | 1.84 | 1.31 | 1.89 |
| 38 | 2.69 | Ga 33% | 2.04 | 1.30 | 1.83 | 1.72 |
| 39 | 2.77 | Na 35% | 1.92 | 1.43 | 1.47 | 1.61 |
| 40 | 2.81 | In 30% | 1.75 | 1.57 | 1.03 | 1.45 |
| 41 | 2.84 | Na 51% | 1.42 | 1.83 | 2.14 | 1.79 |
| 42 | 2.85 | Ga 31% | 1.69 | 1.02 | 1.38 | 1.36 |
| 43 | 2.88 | Na 28% | 1.00 | 2.07 | 1.59 | 1.56 |
| 44 | 2.95 | Cu 31% | 1.43 | 1.35 | 0.89 | 1.22 |
| 45 | 2.97 | Cu 33% | 1.39 | 1.10 | 1.40 | 1.29 |
| 46 | 2.99 | Na 35% | 1.17 | 1.36 | 1.66 | 1.40 |
| 47 | 3.02 | In 31% | 1.82 | 1.74 | 1.32 | 1.63 |
| 48 | 3.09 | In 25% | 2.52 | 1.68 | 1.44 | 1.88 |
| 49 | 3.14 | In 40% | 2.27 | 1.37 | 1.12 | 1.59 |
| 50 | 3.17 | Cu 38% | 1.82 | 1.92 | 1.10 | 1.61 |
| 51 | 3.22 | Cu 47% | 1.43 | 1.63 | 0.99 | 1.35 |
| 52 | 3.23 | Ga 28% | 1.46 | 1.75 | 1.32 | 1.51 |
| 53 | 3.28 | Na 35% | 1.32 | 2.20 | 1.16 | 1.56 |
| 54 | 3.31 | Na 37% | 1.64 | 2.09 | 1.56 | 1.76 |
| 55 | 3.37 | Na 45% | 1.54 | 1.52 | 1.44 | 1.50 |
| 56 | 3.39 | In 30% | 1.61 | 1.43 | 1.15 | 1.39 |
| 57 | 3.43 | Na 41% | 1.70 | 2.38 | 1.48 | 1.85 |
| 58 | 3.50 | Na 30% | 1.37 | 1.17 | 1.23 | 1.26 |
| 59 | 3.53 | Na 63% | 2.07 | 2.27 | 1.72 | 2.02 |
| 60 | 3.54 | Na 32% | 1.76 | 1.26 | 1.01 | 1.34 |
| 61 | 3.67 | Na 30% | 1.63 | 1.79 | 1.40 | 1.61 |
| 62 | 3.69 | Cu 42% | 1.59 | 1.96 | 1.05 | 1.53 |
| 63 | 3.71 | Na 27% | 1.66 | 1.53 | 1.13 | 1.44 |
| 64 | 3.75 | Cu 41% | 2.08 | 1.22 | 0.97 | 1.42 |
| 65 | 3.79 | Na 40% | 2.41 | 1.20 | 1.24 | 1.62 |
| 66 | 3.81 | Cu 36% | 1.75 | 1.55 | 1.02 | 1.44 |
| 67 | 3.86 | Cu 37% | 1.73 | 1.54 | 1.05 | 1.44 |
| 68 | 3.88 | Cu 39% | 1.45 | 1.74 | 1.32 | 1.50 |
| 69 | 3.93 | Na 35% | 1.31 | 1.63 | 1.27 | 1.41 |
| 70 | 3.95 | Na 31% | 1.55 | 1.14 | 1.13 | 1.27 |
| 71 | 3.99 | Na 36% | 1.61 | 1.50 | 1.36 | 1.49 |
| 72 | 4.01 | Na 28% | 1.17 | 1.67 | 1.28 | 1.37 |
| 73 | 4.06 | Na 43% | 1.48 | 1.65 | 1.42 | 1.52 |
| 74 | 4.09 | Na 39% | 1.97 | 1.81 | 1.48 | 1.75 |
| 75 | 4.13 | Na 49% | 1.96 | 1.06 | 1.36 | 1.46 |
| 76 | 4.16 | Na 41% | 1.57 | 2.35 | 1.74 | 1.89 |
| 77 | 4.21 | Cu 38% | 1.32 | 1.80 | 0.96 | 1.36 |
| 78 | 4.24 | Na 38% | 1.50 | 1.69 | 1.25 | 1.48 |
| 79 | 4.26 | Na 29% | 1.49 | 1.55 | 1.08 | 1.38 |
| 80 | 4.28 | Cu 29% | 0.91 | 1.49 | 1.54 | 1.31 |
| 81 | 4.32 | Na 28% | 1.54 | 1.87 | 1.16 | 1.52 |
| 82 | 4.33 | Na 35% | 1.46 | 2.08 | 1.49 | 1.68 |
| 83 | 4.37 | Cu 24% | 1.69 | 1.73 | 1.58 | 1.67 |
| 84 | 4.42 | Cu 31% | 1.81 | 1.68 | 1.27 | 1.58 |
| 85 | 4.46 | Cu 36% | 1.56 | 1.75 | 1.44 | 1.58 |
| 86 | 4.48 | Cu 30% | 1.27 | 2.01 | 1.24 | 1.51 |
| 87 | 4.52 | Cu 35% | 1.74 | 1.73 | 1.47 | 1.65 |
| 88 | 4.56 | Cu 30% | 1.74 | 2.21 | 1.16 | 1.70 |
| 89 | 4.65 | Ga 26% | 1.25 | 1.15 | 1.84 | 1.42 |
| 90 | 4.68 | Na 42% | 1.55 | 1.53 | 2.18 | 1.75 |
| 91 | 4.69 | Na 33% | 1.19 | 1.39 | 1.81 | 1.46 |
| 92 | 4.73 | Na 28% | 1.35 | 1.81 | 2.10 | 1.75 |
| 93 | 4.76 | Cu 54% | 1.70 | 1.64 | 0.91 | 1.42 |
| 94 | 4.80 | Cu 40% | 1.44 | 2.10 | 0.99 | 1.51 |
| 95 | 4.92 | Cu 37% | 1.47 | 1.75 | 1.52 | 1.58 |
| 96 | 4.93 | C 27% | 1.64 | 1.54 | 1.76 | 1.65 |
| 97 | 5.01 | Cu 30% | 1.42 | 1.54 | 1.91 | 1.63 |
| 98 | 5.04 | C 38% | 1.37 | 1.70 | 1.75 | 1.61 |
| 99 | 5.09 | C 46% | 1.60 | 1.67 | 2.46 | 1.91 |
| 100 | 5.14 | Cu 31% | 1.46 | 1.85 | 1.23 | 1.51 |
| 101 | 5.20 | Cu 43% | 1.35 | 1.54 | 1.30 | 1.40 |
| 102 | 5.22 | Cu 32% | 1.15 | 1.67 | 1.30 | 1.37 |
| 103 | 5.25 | Cu 41% | 1.30 | 1.59 | 1.01 | 1.30 |
| 104 | 5.31 | Na 27% | 1.56 | 1.23 | 1.55 | 1.45 |
| 105 | 5.33 | Na 34% | 1.30 | 1.86 | 1.59 | 1.58 |
| 106 | 5.41 | Cu 34% | 1.65 | 1.74 | 1.20 | 1.53 |
| 107 | 5.44 | Cu 43% | 1.64 | 1.97 | 0.98 | 1.53 |
| 108 | 5.53 | Na 34% | 1.60 | 1.45 | 2.29 | 1.78 |
| 109 | 5.61 | Ga 25% | 1.60 | 1.62 | 1.69 | 1.64 |
| 110 | 5.64 | C 34% | 1.58 | 1.22 | 1.75 | 1.52 |
| 111 | 5.69 | C 26% | 1.05 | 1.64 | 1.70 | 1.46 |
| 112 | 5.70 | Na 25% | 1.45 | 1.60 | 1.88 | 1.64 |
| 113 | 5.79 | C 28% | 1.41 | 1.73 | 1.58 | 1.57 |
| 114 | 5.85 | C 44% | 0.86 | 1.39 | 2.30 | 1.52 |
| 115 | 5.90 | Cu 51% | 1.48 | 1.64 | 1.06 | 1.39 |
| 116 | 5.96 | Cu 48% | 1.17 | 1.53 | 1.04 | 1.25 |
| 117 | 6.01 | C 42% | 1.00 | 1.45 | 1.78 | 1.41 |
| 118 | 6.15 | Cu 44% | 1.71 | 1.61 | 0.98 | 1.43 |
| 119 | 6.21 | C 37% | 1.41 | 1.52 | 1.55 | 1.50 |
| 120 | 6.23 | Ga 51% | 1.27 | 0.37 | 0.45 | 0.70 |
| 121 | 6.37 | C 41% | 1.27 | 1.32 | 1.96 | 1.52 |
| 122 | 6.42 | Cu 71% | 1.76 | 1.11 | 0.97 | 1.28 |
| 123 | 6.50 | C 57% | 0.95 | 1.30 | 1.05 | 1.10 |
| 124 | 6.53 | Cu 66% | 2.03 | 1.51 | 0.38 | 1.31 |
| 125 | 6.59 | Cu 31% | 1.76 | 1.19 | 1.65 | 1.53 |
| 126 | 6.64 | C 36% | 1.69 | 1.13 | 1.64 | 1.49 |
| 127 | 6.73 | Cu 64% | 1.85 | 1.32 | 0.50 | 1.22 |
| 128 | 6.74 | C 59% | 1.29 | 1.60 | 1.72 | 1.54 |
| 129 | 6.84 | Cu 49% | 1.73 | 1.91 | 0.57 | 1.41 |
| 130 | 6.90 | Li 42% | 1.28 | 1.18 | 1.14 | 1.20 |
| 131 | 7.06 | Cu 75% | 2.29 | 1.36 | 0.65 | 1.44 |
| 132 | 7.09 | C 70% | 0.65 | 1.20 | 2.01 | 1.29 |
| 133 | 7.20 | C 51% | 1.47 | 0.72 | 1.64 | 1.28 |
| 134 | 7.38 | C 82% | 0.81 | 0.43 | 1.99 | 1.08 |
| 135 | 7.40 | Cu 60% | 1.31 | 1.79 | 0.30 | 1.13 |
| 136 | 7.44 | C 70% | 1.26 | 1.29 | 1.81 | 1.46 |
| 137 | 7.62 | Li 29% | 1.00 | 1.43 | 1.28 | 1.24 |
| 138 | 7.66 | Cu 47% | 1.34 | 1.34 | 0.93 | 1.20 |
| 139 | 7.73 | C 29% | 1.21 | 1.91 | 1.10 | 1.41 |
| 140 | 7.74 | C 48% | 1.18 | 1.80 | 1.05 | 1.34 |
| 141 | 8.01 | C 67% | 0.53 | 0.94 | 1.44 | 0.97 |
| 142 | 8.04 | Cu 48% | 1.04 | 1.43 | 0.33 | 0.93 |
| 143 | 8.08 | C 63% | 1.25 | 1.15 | 1.43 | 1.28 |
| 144 | 8.22 | C 79% | 0.72 | 1.21 | 1.84 | 1.26 |
| 145 | 8.31 | C 72% | 1.13 | 1.32 | 1.50 | 1.32 |
| 146 | 8.48 | C 79% | 1.03 | 1.07 | 1.82 | 1.30 |
| 147 | 8.56 | C 67% | 1.22 | 1.20 | 2.27 | 1.56 |
| 148 | 8.75 | C 75% | 1.26 | 0.89 | 1.47 | 1.21 |
| 149 | 8.91 | C 72% | 0.99 | 0.93 | 1.40 | 1.11 |
| 150 | 9.09 | C 70% | 0.76 | 1.26 | 1.68 | 1.23 |
| 151 | 9.45 | C 53% | 1.11 | 1.08 | 1.95 | 1.38 |
| 152 | 9.65 | C 63% | 0.74 | 0.86 | 1.45 | 1.02 |
| 153 | 9.85 | C 77% | 1.15 | 0.87 | 1.69 | 1.24 |
| 154 | 10.00 | Li 68% | 1.05 | 1.12 | 1.35 | 1.17 |
| 155 | 10.29 | Li 65% | 1.29 | 1.36 | 1.45 | 1.36 |
| 156 | 10.38 | Li 70% | 1.08 | 1.28 | 1.78 | 1.38 |
| 157 | 10.55 | Li 82% | 0.96 | 1.47 | 1.53 | 1.32 |
| 158 | 10.68 | Li 75% | 1.30 | 1.45 | 1.53 | 1.43 |
| 159 | 10.78 | Li 78% | 1.23 | 1.48 | 1.36 | 1.35 |
| 160 | 10.94 | Li 78% | 1.21 | 1.20 | 1.27 | 1.23 |
| 161 | 11.16 | Li 85% | 1.17 | 1.56 | 1.39 | 1.37 |
| 162 | 11.43 | Li 82% | 1.28 | 1.35 | 1.69 | 1.44 |
| 163 | 11.69 | Li 81% | 1.64 | 1.31 | 1.34 | 1.43 |
| 164 | 12.04 | Li 80% | 1.34 | 1.04 | 1.31 | 1.23 |
| 165 | 12.30 | Li 80% | 1.28 | 1.25 | 1.41 | 1.31 |
| 166 | 12.67 | Li 81% | 1.30 | 1.00 | 1.29 | 1.20 |
| 167 | 12.77 | Li 83% | 1.15 | 1.31 | 1.53 | 1.33 |
| 168 | 13.00 | Li 84% | 1.14 | 1.11 | 1.27 | 1.17 |
| 169 | 13.14 | Li 85% | 1.39 | 1.03 | 1.51 | 1.31 |
| 170 | 13.42 | Li 84% | 1.11 | 0.83 | 1.08 | 1.01 |
| 171 | 13.68 | Li 81% | 1.32 | 1.03 | 1.08 | 1.14 |
| 172 | 13.99 | Li 85% | 1.17 | 1.03 | 1.40 | 1.20 |
| 173 | 14.16 | Li 85% | 1.17 | 0.96 | 0.98 | 1.03 |
| 174 | 14.48 | Li 81% | 1.04 | 0.86 | 1.15 | 1.01 |
| 175 | 55.94 | C 100% | 0.10 | 0.16 | 0.16 | 0.14 |
| 176 | 55.98 | C 100% | 0.12 | 0.15 | 0.09 | 0.12 |
| 177 | 56.11 | C 100% | 0.08 | 0.15 | 0.09 | 0.11 |
| 178 | 56.26 | C 100% | 0.17 | 0.14 | 0.09 | 0.13 |
| 179 | 56.31 | C 100% | 0.15 | 0.11 | 0.08 | 0.11 |
| 180 | 56.71 | C 100% | 0.13 | 0.08 | 0.08 | 0.10 |

Over the whole mesh, with the branches numbered by frequency at each wave vector:

| Branch | Range (THz) | Mean γ | Its standard deviation | Heat capacity at 300 K (k) | Mostly |
| --- | --- | --- | --- | --- | --- |
| 1 | 0.25 to 0.70 | −1.30 | 3.12 | 0.999 | In 40% |
| 2 | 0.26 to 0.84 | −0.75 | 1.45 | 0.999 | In 43% |
| 3 | 0.48 to 0.87 | −1.13 | 1.70 | 0.999 | In 39% |
| 4 | 0.61 to 1.02 | −0.51 | 1.92 | 0.998 | In 50% |
| 5 | 0.70 to 1.10 | 0.07 | 1.45 | 0.998 | In 49% |
| 6 | 0.83 to 1.17 | 0.45 | 0.56 | 0.998 | In 50% |
| 7 | 0.93 to 1.25 | 0.83 | 0.58 | 0.997 | In 47% |
| 8 | 0.97 to 1.39 | 1.08 | 0.59 | 0.997 | In 48% |
| 9 | 1.04 to 1.46 | 1.01 | 0.43 | 0.996 | In 50% |
| 10 | 1.21 to 1.52 | 1.02 | 0.29 | 0.996 | In 47% |
| 11 | 1.26 to 1.58 | 1.07 | 0.31 | 0.996 | In 49% |
| 12 | 1.34 to 1.61 | 1.26 | 0.27 | 0.995 | In 46% |
| 13 | 1.40 to 1.67 | 1.31 | 0.21 | 0.995 | In 43% |
| 14 | 1.44 to 1.72 | 1.20 | 0.21 | 0.994 | In 45% |
| 15 | 1.57 to 1.77 | 1.25 | 0.22 | 0.994 | In 47% |
| 16 | 1.66 to 1.83 | 1.30 | 0.23 | 0.993 | In 44% |
| 17 | 1.71 to 1.89 | 1.16 | 0.22 | 0.993 | In 48% |
| 18 | 1.74 to 1.93 | 1.26 | 0.23 | 0.993 | In 44% |
| 19 | 1.81 to 1.97 | 1.35 | 0.19 | 0.992 | In 45% |
| 20 | 1.86 to 2.02 | 1.25 | 0.20 | 0.992 | In 47% |
| 21 | 1.90 to 2.07 | 1.26 | 0.19 | 0.992 | In 44% |
| 22 | 1.95 to 2.13 | 1.22 | 0.17 | 0.991 | In 41% |
| 23 | 2.00 to 2.16 | 1.26 | 0.20 | 0.991 | In 42% |
| 24 | 2.04 to 2.23 | 1.17 | 0.20 | 0.990 | In 41% |
| 25 | 2.13 to 2.26 | 1.31 | 0.19 | 0.990 | In 37% |
| 26 | 2.16 to 2.32 | 1.43 | 0.23 | 0.989 | In 37% |
| 27 | 2.18 to 2.37 | 1.42 | 0.26 | 0.989 | In 34% |
| 28 | 2.23 to 2.41 | 1.57 | 0.36 | 0.989 | In 33% |
| 29 | 2.28 to 2.44 | 1.58 | 0.34 | 0.988 | In 32% |
| 30 | 2.33 to 2.48 | 1.59 | 0.29 | 0.988 | In 32% |
| 31 | 2.39 to 2.52 | 1.57 | 0.28 | 0.987 | In 30% |
| 32 | 2.43 to 2.55 | 1.65 | 0.33 | 0.987 | In 27% |
| 33 | 2.46 to 2.60 | 1.67 | 0.43 | 0.986 | Na 26% |
| 34 | 2.49 to 2.64 | 1.48 | 0.30 | 0.986 | In 29% |
| 35 | 2.55 to 2.68 | 1.43 | 0.27 | 0.986 | In 28% |
| 36 | 2.60 to 2.72 | 1.46 | 0.26 | 0.985 | In 26% |
| 37 | 2.63 to 2.77 | 1.50 | 0.21 | 0.985 | In 27% |
| 38 | 2.67 to 2.80 | 1.65 | 0.23 | 0.984 | Na 31% |
| 39 | 2.73 to 2.86 | 1.58 | 0.20 | 0.984 | Na 30% |
| 40 | 2.78 to 2.90 | 1.54 | 0.18 | 0.983 | Na 29% |
| 41 | 2.82 to 2.94 | 1.52 | 0.23 | 0.983 | Na 29% |
| 42 | 2.85 to 3.00 | 1.56 | 0.15 | 0.982 | Na 27% |
| 43 | 2.88 to 3.04 | 1.57 | 0.14 | 0.982 | Na 28% |
| 44 | 2.92 to 3.07 | 1.50 | 0.19 | 0.981 | Na 25% |
| 45 | 2.95 to 3.09 | 1.55 | 0.18 | 0.981 | Na 32% |
| 46 | 2.98 to 3.12 | 1.57 | 0.18 | 0.980 | Na 30% |
| 47 | 3.03 to 3.14 | 1.61 | 0.19 | 0.980 | Na 32% |
| 48 | 3.07 to 3.17 | 1.58 | 0.18 | 0.980 | Na 29% |
| 49 | 3.11 to 3.20 | 1.52 | 0.19 | 0.979 | Na 28% |
| 50 | 3.14 to 3.25 | 1.53 | 0.17 | 0.979 | Na 29% |
| 51 | 3.18 to 3.27 | 1.50 | 0.17 | 0.978 | Na 28% |
| 52 | 3.20 to 3.31 | 1.48 | 0.20 | 0.978 | Na 29% |
| 53 | 3.23 to 3.35 | 1.49 | 0.16 | 0.977 | Na 30% |
| 54 | 3.28 to 3.38 | 1.52 | 0.15 | 0.977 | Na 33% |
| 55 | 3.32 to 3.42 | 1.51 | 0.17 | 0.976 | Na 32% |
| 56 | 3.36 to 3.46 | 1.52 | 0.15 | 0.976 | Na 32% |
| 57 | 3.39 to 3.50 | 1.57 | 0.14 | 0.975 | Na 35% |
| 58 | 3.43 to 3.53 | 1.56 | 0.17 | 0.974 | Na 35% |
| 59 | 3.49 to 3.56 | 1.51 | 0.16 | 0.974 | Na 33% |
| 60 | 3.54 to 3.60 | 1.53 | 0.13 | 0.973 | Na 31% |
| 61 | 3.56 to 3.65 | 1.49 | 0.12 | 0.973 | Na 30% |
| 62 | 3.61 to 3.69 | 1.52 | 0.11 | 0.972 | Na 30% |
| 63 | 3.64 to 3.72 | 1.55 | 0.12 | 0.972 | Na 31% |
| 64 | 3.67 to 3.76 | 1.55 | 0.12 | 0.971 | Na 32% |
| 65 | 3.71 to 3.79 | 1.52 | 0.15 | 0.970 | Na 30% |
| 66 | 3.74 to 3.83 | 1.50 | 0.13 | 0.970 | Na 29% |
| 67 | 3.78 to 3.88 | 1.52 | 0.12 | 0.969 | Na 32% |
| 68 | 3.83 to 3.91 | 1.50 | 0.13 | 0.969 | Na 30% |
| 69 | 3.85 to 3.94 | 1.47 | 0.11 | 0.968 | Na 28% |
| 70 | 3.89 to 3.97 | 1.49 | 0.13 | 0.968 | Na 28% |
| 71 | 3.93 to 4.00 | 1.45 | 0.10 | 0.967 | Na 28% |
| 72 | 3.95 to 4.02 | 1.49 | 0.12 | 0.967 | Na 29% |
| 73 | 3.99 to 4.08 | 1.47 | 0.12 | 0.966 | Na 28% |
| 74 | 4.03 to 4.12 | 1.49 | 0.14 | 0.965 | Na 29% |
| 75 | 4.06 to 4.14 | 1.47 | 0.13 | 0.965 | Na 31% |
| 76 | 4.10 to 4.18 | 1.49 | 0.14 | 0.964 | Na 32% |
| 77 | 4.12 to 4.21 | 1.50 | 0.15 | 0.964 | Na 31% |
| 78 | 4.17 to 4.24 | 1.50 | 0.13 | 0.963 | Na 28% |
| 79 | 4.20 to 4.27 | 1.48 | 0.14 | 0.963 | Cu 28% |
| 80 | 4.23 to 4.30 | 1.53 | 0.16 | 0.962 | Na 30% |
| 81 | 4.26 to 4.34 | 1.52 | 0.13 | 0.961 | Na 31% |
| 82 | 4.31 to 4.37 | 1.52 | 0.14 | 0.961 | Na 31% |
| 83 | 4.34 to 4.40 | 1.49 | 0.11 | 0.960 | Na 28% |
| 84 | 4.37 to 4.44 | 1.47 | 0.11 | 0.960 | Cu 27% |
| 85 | 4.41 to 4.49 | 1.48 | 0.10 | 0.959 | Na 26% |
| 86 | 4.45 to 4.52 | 1.53 | 0.13 | 0.958 | Na 27% |
| 87 | 4.48 to 4.56 | 1.56 | 0.14 | 0.958 | Na 27% |
| 88 | 4.51 to 4.60 | 1.56 | 0.14 | 0.957 | Cu 27% |
| 89 | 4.56 to 4.65 | 1.57 | 0.13 | 0.956 | Na 26% |
| 90 | 4.60 to 4.69 | 1.50 | 0.11 | 0.955 | Cu 30% |
| 91 | 4.66 to 4.74 | 1.48 | 0.14 | 0.954 | Cu 31% |
| 92 | 4.70 to 4.78 | 1.51 | 0.14 | 0.953 | Cu 28% |
| 93 | 4.72 to 4.82 | 1.55 | 0.12 | 0.953 | Cu 26% |
| 94 | 4.79 to 4.86 | 1.54 | 0.12 | 0.952 | Cu 28% |
| 95 | 4.84 to 4.92 | 1.53 | 0.14 | 0.951 | Cu 29% |
| 96 | 4.87 to 4.97 | 1.57 | 0.13 | 0.950 | Cu 26% |
| 97 | 4.91 to 5.03 | 1.69 | 0.14 | 0.949 | Na 25% |
| 98 | 4.96 to 5.06 | 1.61 | 0.19 | 0.948 | Cu 24% |
| 99 | 5.00 to 5.09 | 1.60 | 0.17 | 0.947 | Cu 26% |
| 100 | 5.04 to 5.14 | 1.71 | 0.20 | 0.947 | C 23% |
| 101 | 5.07 to 5.20 | 1.65 | 0.17 | 0.946 | Cu 24% |
| 102 | 5.14 to 5.25 | 1.54 | 0.11 | 0.944 | Cu 29% |
| 103 | 5.17 to 5.30 | 1.54 | 0.13 | 0.943 | Cu 27% |
| 104 | 5.21 to 5.35 | 1.52 | 0.13 | 0.942 | Cu 29% |
| 105 | 5.28 to 5.42 | 1.55 | 0.18 | 0.941 | Cu 26% |
| 106 | 5.34 to 5.47 | 1.44 | 0.19 | 0.940 | Cu 33% |
| 107 | 5.41 to 5.52 | 1.52 | 0.15 | 0.939 | Cu 27% |
| 108 | 5.48 to 5.56 | 1.59 | 0.13 | 0.937 | Cu 25% |
| 109 | 5.53 to 5.63 | 1.61 | 0.15 | 0.936 | Cu 27% |
| 110 | 5.60 to 5.68 | 1.61 | 0.19 | 0.935 | Cu 31% |
| 111 | 5.64 to 5.75 | 1.43 | 0.15 | 0.934 | Cu 33% |
| 112 | 5.71 to 5.79 | 1.44 | 0.15 | 0.932 | Cu 30% |
| 113 | 5.77 to 5.87 | 1.38 | 0.08 | 0.931 | Cu 36% |
| 114 | 5.81 to 5.93 | 1.41 | 0.12 | 0.930 | Cu 31% |
| 115 | 5.89 to 5.98 | 1.40 | 0.13 | 0.928 | Cu 39% |
| 116 | 5.95 to 6.05 | 1.35 | 0.16 | 0.927 | Cu 41% |
| 117 | 6.01 to 6.16 | 1.31 | 0.13 | 0.925 | Cu 27% |
| 118 | 6.07 to 6.18 | 1.27 | 0.12 | 0.924 | Cu 34% |
| 119 | 6.15 to 6.23 | 1.37 | 0.15 | 0.922 | Cu 29% |
| 120 | 6.20 to 6.30 | 1.18 | 0.20 | 0.921 | Cu 35% |
| 121 | 6.24 to 6.38 | 1.31 | 0.19 | 0.919 | C 27% |
| 122 | 6.31 to 6.45 | 1.33 | 0.14 | 0.918 | C 31% |
| 123 | 6.37 to 6.49 | 1.34 | 0.12 | 0.916 | C 31% |
| 124 | 6.42 to 6.54 | 1.35 | 0.09 | 0.915 | Cu 39% |
| 125 | 6.52 to 6.62 | 1.43 | 0.14 | 0.913 | C 30% |
| 126 | 6.56 to 6.66 | 1.31 | 0.09 | 0.911 | Cu 42% |
| 127 | 6.65 to 6.76 | 1.35 | 0.11 | 0.910 | Cu 32% |
| 128 | 6.68 to 6.84 | 1.32 | 0.12 | 0.908 | Cu 31% |
| 129 | 6.80 to 6.95 | 1.29 | 0.07 | 0.905 | Cu 36% |
| 130 | 6.85 to 7.00 | 1.26 | 0.09 | 0.903 | Cu 31% |
| 131 | 6.94 to 7.09 | 1.41 | 0.09 | 0.901 | C 55% |
| 132 | 7.05 to 7.14 | 1.40 | 0.09 | 0.899 | C 33% |
| 133 | 7.14 to 7.26 | 1.40 | 0.12 | 0.897 | Cu 39% |
| 134 | 7.17 to 7.38 | 1.32 | 0.14 | 0.895 | Cu 59% |
| 135 | 7.31 to 7.43 | 1.26 | 0.10 | 0.892 | C 63% |
| 136 | 7.45 to 7.55 | 1.25 | 0.10 | 0.888 | C 47% |
| 137 | 7.53 to 7.63 | 1.25 | 0.09 | 0.886 | Cu 48% |
| 138 | 7.62 to 7.75 | 1.28 | 0.13 | 0.883 | C 54% |
| 139 | 7.73 to 7.79 | 1.47 | 0.06 | 0.881 | Cu 40% |
| 140 | 7.75 to 7.92 | 1.38 | 0.08 | 0.879 | C 62% |
| 141 | 7.91 to 8.05 | 1.36 | 0.13 | 0.874 | C 67% |
| 142 | 8.00 to 8.14 | 1.25 | 0.20 | 0.872 | C 53% |
| 143 | 8.06 to 8.20 | 0.96 | 0.14 | 0.870 | Cu 42% |
| 144 | 8.19 to 8.29 | 1.22 | 0.08 | 0.867 | C 75% |
| 145 | 8.28 to 8.43 | 1.29 | 0.07 | 0.864 | C 76% |
| 146 | 8.41 to 8.57 | 1.30 | 0.11 | 0.860 | C 80% |
| 147 | 8.54 to 8.73 | 1.25 | 0.11 | 0.855 | C 75% |
| 148 | 8.74 to 8.93 | 1.25 | 0.05 | 0.849 | C 71% |
| 149 | 8.93 to 9.15 | 1.21 | 0.08 | 0.842 | C 78% |
| 150 | 9.08 to 9.37 | 1.25 | 0.06 | 0.836 | C 71% |
| 151 | 9.40 to 9.50 | 1.20 | 0.08 | 0.830 | C 66% |
| 152 | 9.56 to 9.68 | 1.04 | 0.10 | 0.824 | C 65% |
| 153 | 9.70 to 9.87 | 1.21 | 0.11 | 0.819 | C 57% |
| 154 | 9.97 to 10.11 | 1.27 | 0.05 | 0.810 | Li 66% |
| 155 | 10.23 to 10.30 | 1.38 | 0.07 | 0.803 | Li 67% |
| 156 | 10.35 to 10.54 | 1.27 | 0.09 | 0.797 | Li 70% |
| 157 | 10.47 to 10.70 | 1.36 | 0.13 | 0.791 | Li 81% |
| 158 | 10.68 to 10.75 | 1.37 | 0.13 | 0.787 | Li 79% |
| 159 | 10.78 to 10.93 | 1.37 | 0.08 | 0.782 | Li 75% |
| 160 | 10.94 to 11.19 | 1.15 | 0.07 | 0.776 | Li 79% |
| 161 | 11.12 to 11.39 | 1.41 | 0.12 | 0.769 | Li 84% |
| 162 | 11.39 to 11.52 | 1.45 | 0.06 | 0.762 | Li 84% |
| 163 | 11.52 to 11.72 | 1.38 | 0.06 | 0.757 | Li 81% |
| 164 | 11.97 to 12.20 | 1.27 | 0.04 | 0.739 | Li 79% |
| 165 | 12.20 to 12.48 | 1.23 | 0.05 | 0.730 | Li 84% |
| 166 | 12.49 to 12.66 | 1.25 | 0.04 | 0.722 | Li 85% |
| 167 | 12.74 to 12.92 | 1.33 | 0.06 | 0.714 | Li 83% |
| 168 | 13.02 to 13.16 | 1.18 | 0.04 | 0.703 | Li 83% |
| 169 | 13.13 to 13.28 | 1.22 | 0.08 | 0.698 | Li 83% |
| 170 | 13.30 to 13.49 | 1.05 | 0.06 | 0.691 | Li 82% |
| 171 | 13.57 to 13.73 | 1.14 | 0.04 | 0.682 | Li 83% |
| 172 | 13.80 to 14.12 | 1.17 | 0.02 | 0.671 | Li 82% |
| 173 | 13.98 to 14.19 | 1.07 | 0.04 | 0.665 | Li 84% |
| 174 | 14.38 to 14.59 | 1.04 | 0.02 | 0.652 | Li 82% |
| 175 | 55.94 to 55.95 | 0.14 | 0.00 | 0.010 | C 100% |
| 176 | 55.98 to 55.98 | 0.12 | 0.00 | 0.010 | C 100% |
| 177 | 56.11 to 56.11 | 0.11 | 0.00 | 0.010 | C 100% |
| 178 | 56.25 to 56.26 | 0.13 | 0.00 | 0.010 | C 100% |
| 179 | 56.30 to 56.31 | 0.11 | 0.00 | 0.010 | C 100% |
| 180 | 56.71 to 56.71 | 0.10 | 0.00 | 0.009 | C 100% |

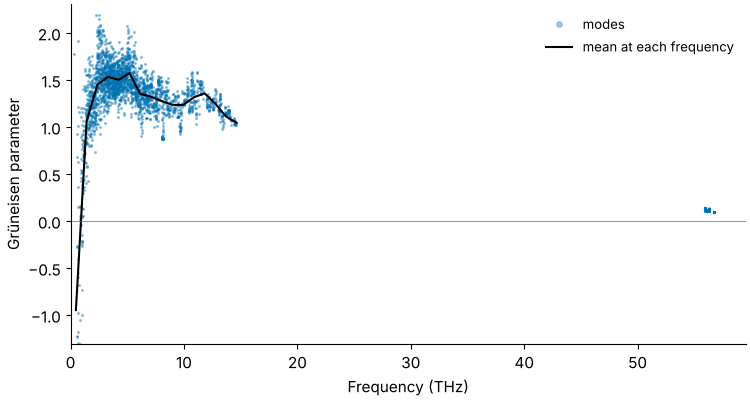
The volume Grüneisen parameters of 2,500 modes of F1-15 picked at random from the mesh, of which 25 lie outside the plot. A positive one softens as the crystal swells. Modes with a negative one hold 1.9% of the heat capacity at 300 K.

#### Expansion to first order

Warming at a fixed cell builds up a thermal pressure, positive in compression, whose slope with temperature is Σ c·γᵢ/V over the modes, where c is a mode's heat capacity. Letting the cell yield turns that into α = S·Σ c·γ/V. At 300 K, Cv = 2.6831 k per atom and V = 16.907 Å³ per atom, so Cv/V = 2.1910 MPa/K.

| Direction | γ, weighted by heat capacity | Thermal pressure's slope (MPa/K) | α (10⁻⁶/K) |
| --- | --- | --- | --- |
| xx | 1.452 | 3.182 | 25.17 |
| yy | 1.254 | 2.748 | 13.67 |
| zz | 1.299 | 2.846 | 29.58 |
| yz | −0.018 | −0.040 | −3.65 |
| xz | −0.090 | −0.198 | −11.94 |
| xy | 0.009 | 0.020 | 2.31 |

The first three add up to a volume coefficient of 68.4×10⁻⁶/K, and the shears are engineering strains. The tensor's principal values are 13.4, 21.0, 34.0×10⁻⁶/K. Zero-point motion alone swells the static cell by 1.00% in volume. The heat capacity at constant pressure adds T·V·α·C·α, which is 0.0751 k per atom at 300 K.

| T (K) | γ = αBV/Cv | α along a (10⁻⁶/K) | along b | along c | α volume | Volume over the static one (%) | Cp (J/(K mol of atoms)) |
| --- | --- | --- | --- | --- | --- | --- | --- |
| 30 | 0.967 | 7.87 | −2.99 | 4.77 | 7.98 | 1.006 | 3.574 |
| 40 | 1.127 | 10.25 | −1.43 | 7.49 | 14.69 | 1.017 | 5.654 |
| 50 | 1.207 | 12.40 | 0.40 | 10.13 | 21.34 | 1.035 | 7.677 |
| 75 | 1.286 | 16.50 | 4.52 | 15.80 | 35.22 | 1.107 | 11.912 |
| 100 | 1.311 | 19.17 | 7.44 | 20.03 | 45.02 | 1.208 | 14.971 |
| 125 | 1.321 | 20.95 | 9.41 | 23.12 | 51.86 | 1.329 | 17.165 |
| 150 | 1.325 | 22.20 | 10.76 | 25.38 | 56.72 | 1.465 | 18.763 |
| 200 | 1.328 | 23.74 | 12.40 | 28.31 | 62.84 | 1.766 | 20.853 |
| 250 | 1.329 | 24.62 | 13.28 | 30.00 | 66.31 | 2.089 | 22.108 |
| 300 | 1.329 | 25.15 | 13.81 | 31.04 | 68.41 | 2.426 | 22.932 |
| 350 | 1.328 | 25.49 | 14.14 | 31.72 | 69.78 | 2.772 | 23.521 |
| 400 | 1.327 | 25.73 | 14.37 | 32.18 | 70.71 | 3.124 | 23.976 |
| 450 | 1.325 | 25.89 | 14.53 | 32.51 | 71.37 | 3.479 | 24.348 |
| 500 | 1.324 | 26.02 | 14.65 | 32.75 | 71.85 | 3.837 | 24.668 |
| 600 | 1.319 | 26.18 | 14.80 | 33.08 | 72.51 | 4.559 | 25.210 |
| 700 | 1.315 | 26.29 | 14.90 | 33.28 | 72.92 | 5.286 | 25.671 |
| 800 | 1.312 | 26.36 | 14.97 | 33.42 | 73.19 | 6.017 | 26.079 |

Under 30 K the mesh is too coarse for the few modes that count. By 900 K the strain from warming has passed 1.7% in the mean or 3% in one direction, and a theory of first order gives no value.

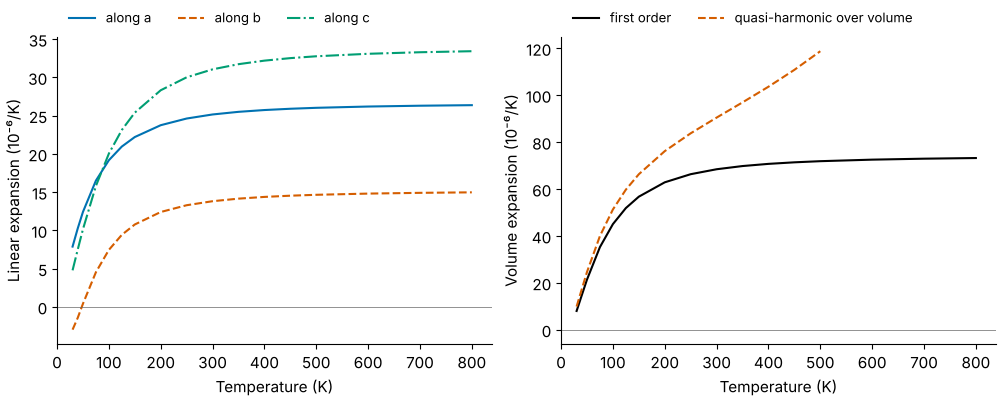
The coefficients of thermal expansion of F1-15, along the conventional cell's axes to first order (left) and of its volume (right). The first-order curves end before the strain from warming passes 1.7% in the mean or 3% in one direction. The quasi-harmonic curve ends where its least free energy leaves the volumes in the fit, or at 1,000 K.

#### The quasi-harmonic approximation over volume

At each of these volumes the cell's shape and the atoms were relaxed in the static potential, and the phonons were calculated again. Energies are in meV per atom, the static one being measured from the static minimum.

| Change (%) | Volume (Å³/atom) | Static energy | Static pressure (GPa) | Lowest mode (THz) | Mean (THz) | Phonons' free energy at 0 K | 300 K | 600 K | 900 K | In the fit |
| --- | --- | --- | --- | --- | --- | --- | --- | --- | --- | --- |
| −3.5 | 16.316 | 2.92 | 1.628 | 0.24i | 7.324 | 45.43 | −7.68 | −136.02 | −302.74 | no |
| −2.0 | 16.569 | 0.93 | 0.897 | 0.15 | 7.210 | 44.73 | −9.38 | −139.27 | −307.61 | yes |
| −1.0 | 16.738 | 0.23 | 0.437 | 0.26 | 7.136 | 44.27 | −10.41 | −141.18 | −310.43 | yes |
| 0.0 | 16.907 | 0.00 | 0.000 | 0.25 | 7.062 | 43.81 | −11.51 | −143.24 | −313.48 | yes |
| 1.0 | 17.076 | 0.22 | −0.414 | 0.25 | 6.990 | 43.36 | −12.61 | −145.31 | −316.55 | yes |
| 2.0 | 17.246 | 0.87 | −0.806 | 0.25 | 6.919 | 42.92 | −13.72 | −147.42 | −319.68 | yes |
| 3.5 | 17.499 | 2.58 | −1.353 | 0.24 | 6.814 | 42.27 | −15.46 | −150.71 | −324.56 | yes |
| 5.0 | 17.753 | 5.12 | −1.849 | 0.24 | 6.712 | 41.64 | −17.24 | −154.11 | −329.60 | yes |
| 7.0 | 18.091 | 9.41 | −2.317 | 0.22 | 6.613 | 41.02 | −18.65 | −156.75 | −333.51 | no |
| 9.5 | 18.514 | 16.40 | −2.958 | 0.21 | 6.466 | 40.11 | −21.29 | −161.81 | −341.03 | no |

Modes that are imaginary or under 0.1 THz are left out of the sums, and take their entropy with them. So the fit uses the longest run of volumes round the static one in which a real lowest mode keeps a third of its frequency, the share that is left out changes by under 0.05%, the cell relaxed, and the results lie on smooth curves.

The static energy is fitted by a third-order Birch–Murnaghan curve, which gives the calculated pressures within 0.01 GPa, and the phonons' free energy by a parabola, which misses it at 300 K by at most 0.019 meV per atom. Their sum F is least at the equilibrium volume. There B = V·∂²F/∂V², α = (∂s/∂V)/B with s the entropy, and Cp = Cv + T·V·B·α².

| T (K) | Volume (Å³/atom) | B (GPa) | α volume (10⁻⁶/K) | The same to first order | Cp (J/(K mol of atoms)) |
| --- | --- | --- | --- | --- | --- |
| 0 | 17.0793 | 41.2 | 0.0 | 0.0 | 0.000 |
| 50 | 17.0867 | 40.8 | 24.6 | 21.3 | 7.826 |
| 75 | 17.1006 | 40.4 | 40.0 | 35.2 | 12.092 |
| 100 | 17.1201 | 39.9 | 51.3 | 45.0 | 15.163 |
| 125 | 17.1441 | 39.3 | 59.7 | 51.9 | 17.366 |
| 150 | 17.1710 | 38.7 | 66.3 | 56.7 | 18.975 |
| 200 | 17.2326 | 37.5 | 76.1 | 62.8 | 21.099 |
| 250 | 17.3018 | 36.3 | 83.7 | 66.3 | 22.412 |
| 300 | 17.3773 | 35.0 | 90.4 | 68.4 | 23.323 |
| 350 | 17.4589 | 33.7 | 96.9 | 69.8 | 24.034 |
| 400 | 17.5465 | 32.3 | 103.6 | 70.7 | 24.649 |
| 450 | 17.6409 | 30.9 | 110.8 | 71.4 | 25.233 |
| 500 | 17.7424 | 29.4 | 118.8 | 71.9 | 25.823 |

By 600 K the least free energy has left the volumes in the fit, and no value is given.

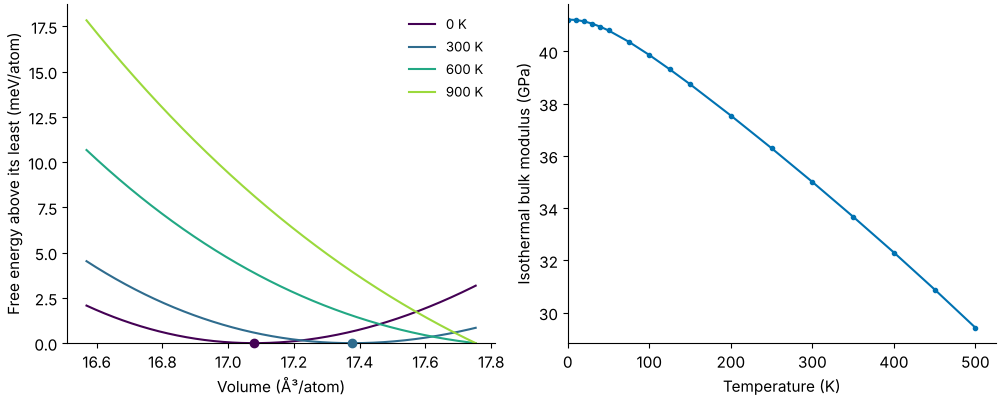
The fitted quasi-harmonic free energy of F1-15 against volume, each curve measured from its own lowest value, with a dot on each minimum that lies inside the range (left). The bulk modulus is the curvature at the minimum (right).

#### Error bars



The fit over volume was repeated without an outer volume.

| Fit | B (GPa) | α volume (10⁻⁶/K) |
| --- | --- | --- |
| All volumes | 35.00 | 90.44 |
| Without the smallest | 35.26 | 89.70 |
| Without the largest | 35.07 | 90.50 |

| Value | Source | Arithmetic | Change |
| --- | --- | --- | --- |
| Volume expansion, first order (10⁻⁶/K) | the two theories | 90.44 − 68.41 | 22.03 |
| Volume expansion, quasi-harmonic over volume (10⁻⁶/K) | the two theories | 68.41 − 90.44 | −22.03 |
| Volume expansion, quasi-harmonic over volume (10⁻⁶/K) | the fit's range | 89.70 − 90.44 | −0.74 |
| Grüneisen parameter, αBV/Cv | the two theories | 22.03 × 0.0194, which is BV/Cv in 10⁶ K | 0.43 |
| Cp (J/(K mol of atoms)) | the expansion's bar | 2 × 22.03/68.41 × 0.62, which is Cp − Cv | 0.40 |
| Bulk modulus, quasi-harmonic over volume (GPa) | the fit's range | 35.26 − 35.00 | 0.26 |

A value's bar is the root of the sum of the squares of its changes, and at least one in the last place that is printed.

### The polymorph's values

| At 300 K | Value | Error bar | The bar covers |
| --- | --- | --- | --- |
| Volume expansion, first order (10⁻⁶/K) | 68.4 | ±22.0 | the two theories |
| Volume expansion, quasi-harmonic over volume (10⁻⁶/K) | 90.4 | ±22.0 | the two theories; the fit's range |
| Grüneisen parameter, αBV/Cv | 1.33 | ±0.43 | the two theories |
| Cp (J/(K mol of atoms)) | 22.93 | ±0.40 | the expansion's bar |
| Vibrational entropy (J/(K mol of atoms)) | 33.50 | not calculated | nothing |
| Static bulk modulus (GPa) | 42.6 | not calculated | nothing |
| Bulk modulus, quasi-harmonic over volume (GPa) | 35.0 | ±0.3 | the fit's range |
| Cp (J/(g K)) | 0.485 | ±0.008 | the expansion's bar |
| Debye temperature of the hot limit, from the mean square frequency (K) | 742 | not calculated | nothing |

The linear expansion of F1-15 at 300 K, to first order and in 10⁻⁶/K, is:

| Run | Along a | Along b | Along c | Least principal value | Middle | Greatest |
| --- | --- | --- | --- | --- | --- | --- |
| Main | 25.1 | 13.8 | 31.0 | 13.4 | 21.0 | 34.0 |

As a test, six supercells were drawn from the harmonic phonons' own distribution of displacements, with zero-point motion. This is the rms force that the harmonic constants miss in them, as a share of the whole, at the first of 100, 300 and 600 K where it passes 40%. The test's supercell is smaller than the phonons', and has harmonic constants of its own. A large share need not shift an element's mean frequency much.

| T (K) | All atoms of F1-15 | Li | C | Na | Cu | Ga | In |
| --- | --- | --- | --- | --- | --- | --- | --- |
| 300 | 59% | 34% | 62% | 43% | 44% | 44% | 36% |



## Powder patterns and thermal motion of polymorph F1-15

DFT here is VASP in r²SCAN+rVV10.

The phonons here are calculated in the learned interatomic potential that was used for the structure search.

A powder pattern is how a laboratory would recognise the phase. The lines' places follow from the cell by Bragg's law, λ = 2d sin θ, and their strengths from the structure factor F = Σ f·exp(−2π² g·U·g)·exp(2πi g·r), summed over the atoms. Here g is the reciprocal vector of length 1/d, r an atom's place, U its tensor of mean square displacements, and f its scattering strength. For X-rays f starts at the atomic number and falls with sin θ/λ, and for neutrons it's a fixed length, which doesn't grow with the atomic number. Both come from standard tables for neutral, natural atoms. The wavelength is set to λ = 1.5406 Å (copper Kα₁) throughout.

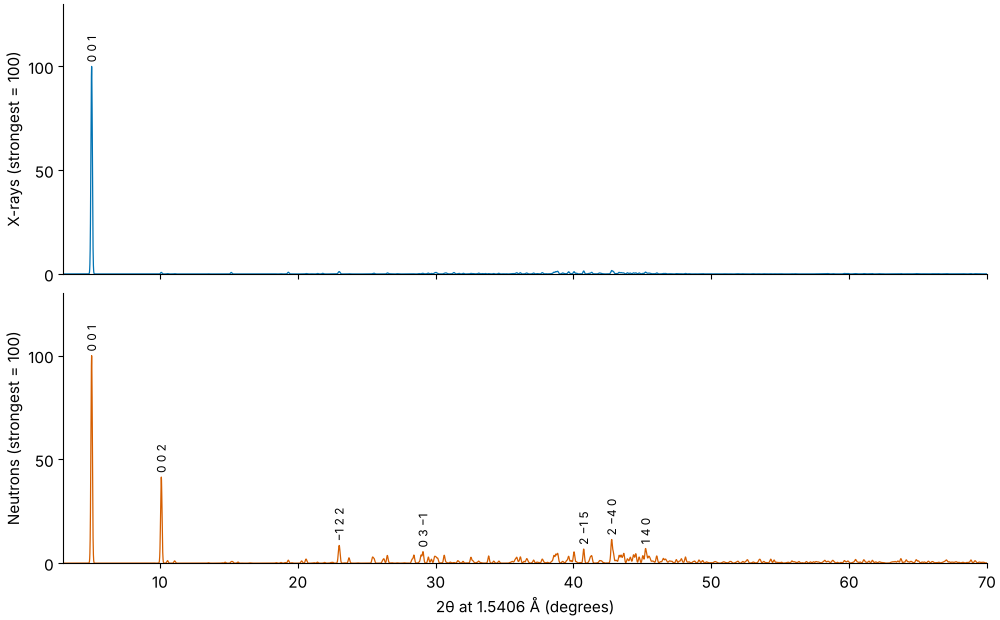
The calculated powder pattern of F1-15, for X-rays (top) and neutrons (bottom). Lines are given a full width of 0.12°, and some strong peaks are labelled, in the conventional cell of F1-15, by the reflection that adds the most at their top.

### Polymorph F1-15

DFT's static cell, in P1, has a = 6.289, b = 9.502 and c = 17.464 Å, with α = 91.5°, β = 96.7° and γ = 104.1°. The thermal strain comes from the learned potential's phonons in twelve strained cells. To first order it is the elastic compliance times Σ E·γ/V, where E is a mode's energy with its zero-point part, γ its Grüneisen tensor and V the volume. At 300 K that gives 0.85%, 0.50% and 1.11% along a, b and c. The cell then has a = 6.342, b = 9.550 and c = 17.658 Å, with α = 91.5°, β = 96.9° and γ = 104.1°, which is 2.4% larger in volume. The fractional coordinates are left as DFT's.

#### Thermal motion

An atom of mass m has U = Σ E·e·e*/(m·ω²), averaged over the mesh's wave vectors and summed over the branches, where E is a mode's energy with its zero-point part and e the atom's part of its eigenvector. These come from the learned potential's harmonic phonons, on a mesh of 10×6×4. A finite mesh misses a little of the longest waves' motion. At 300 K the distinct sites have the following, in Å², with B = 8π²U for the mean.

| Element and Wyckoff letter | x | y | z | Least U | Middle | Greatest | Mean U | B |
| --- | --- | --- | --- | --- | --- | --- | --- | --- |
| Li a | 0.6778 | 0.3281 | 0.3891 | 0.0164 | 0.0168 | 0.0181 | 0.0171 | 1.35 |
| Li a | 0.1455 | 0.0291 | 0.1530 | 0.0162 | 0.0189 | 0.0564 | 0.0305 | 2.41 |
| Li a | 0.5475 | 0.3366 | 0.2399 | 0.0153 | 0.0180 | 0.0346 | 0.0226 | 1.79 |
| Li a | 0.4681 | 0.0118 | 0.3854 | 0.0156 | 0.0163 | 0.0247 | 0.0189 | 1.49 |
| Li a | 0.2132 | 0.3787 | 0.3845 | 0.0172 | 0.0190 | 0.0266 | 0.0209 | 1.65 |
| Li a | 0.2842 | 0.7042 | 0.3952 | 0.0155 | 0.0175 | 0.0191 | 0.0173 | 1.37 |
| Li a | 0.8278 | 0.6539 | 0.2259 | 0.0162 | 0.0242 | 0.0348 | 0.0250 | 1.98 |
| Li a | 0.7815 | 0.6435 | 0.3847 | 0.0167 | 0.0181 | 0.0294 | 0.0214 | 1.69 |
| Li a | 0.3275 | 0.6512 | 0.2540 | 0.0146 | 0.0160 | 0.0332 | 0.0213 | 1.68 |
| C a | 0.4476 | 0.5613 | 0.4615 | 0.0133 | 0.0180 | 0.0316 | 0.0210 | 1.65 |
| C a | 0.5866 | 0.4867 | 0.4609 | 0.0127 | 0.0193 | 0.0268 | 0.0196 | 1.55 |
| C a | 0.2943 | 0.1269 | 0.2656 | 0.0122 | 0.0170 | 0.0282 | 0.0192 | 1.51 |
| C a | 0.3443 | 0.2075 | 0.3265 | 0.0119 | 0.0159 | 0.0288 | 0.0189 | 1.49 |
| C a | 0.7783 | 0.1458 | 0.4485 | 0.0131 | 0.0194 | 0.0235 | 0.0187 | 1.47 |
| C a | 0.9590 | 0.2384 | 0.4492 | 0.0136 | 0.0173 | 0.0211 | 0.0173 | 1.37 |
| C a | 0.6764 | 0.7780 | 0.2940 | 0.0119 | 0.0157 | 0.0172 | 0.0149 | 1.18 |
| C a | 0.5604 | 0.8291 | 0.3354 | 0.0122 | 0.0161 | 0.0217 | 0.0167 | 1.32 |
| C a | 0.2202 | 0.9060 | 0.4590 | 0.0128 | 0.0166 | 0.0205 | 0.0167 | 1.32 |
| C a | 0.0620 | 0.7960 | 0.4585 | 0.0129 | 0.0160 | 0.0205 | 0.0165 | 1.30 |
| C a | 0.0499 | 0.5394 | 0.3093 | 0.0109 | 0.0169 | 0.0182 | 0.0153 | 1.21 |
| C a | 0.8613 | 0.4540 | 0.3025 | 0.0106 | 0.0168 | 0.0188 | 0.0154 | 1.22 |
| Na a | 0.5907 | 0.5529 | 0.6114 | 0.0230 | 0.0275 | 0.0379 | 0.0295 | 2.33 |
| Na a | 0.6902 | 0.8623 | 0.4904 | 0.0165 | 0.0360 | 0.0431 | 0.0319 | 2.51 |
| Na a | 0.0352 | 0.3122 | 0.2070 | 0.0152 | 0.0222 | 0.0435 | 0.0270 | 2.13 |
| Na a | 0.0338 | 0.5212 | 0.5035 | 0.0213 | 0.0261 | 0.0262 | 0.0245 | 1.94 |
| Na a | 0.8787 | 0.2005 | 0.6008 | 0.0272 | 0.0296 | 0.0392 | 0.0320 | 2.53 |
| Na a | 0.3569 | 0.1954 | 0.4903 | 0.0177 | 0.0309 | 0.0347 | 0.0278 | 2.19 |
| Na a | 0.5535 | 0.9694 | 0.2073 | 0.0141 | 0.0255 | 0.0292 | 0.0229 | 1.81 |
| Na a | 0.9809 | 0.0040 | 0.3565 | 0.0145 | 0.0205 | 0.0277 | 0.0209 | 1.65 |
| Na a | 0.2216 | 0.8711 | 0.6115 | 0.0249 | 0.0300 | 0.0377 | 0.0309 | 2.44 |
| Cu a | 0.6466 | 0.5772 | 0.8734 | 0.0089 | 0.0184 | 0.0308 | 0.0194 | 1.53 |
| Cu a | 0.0528 | 0.4966 | 0.0077 | 0.0087 | 0.0151 | 0.0214 | 0.0151 | 1.19 |
| Cu a | 0.0083 | 0.7330 | 0.9507 | 0.0087 | 0.0128 | 0.0181 | 0.0132 | 1.04 |
| Cu a | 0.0005 | 0.2476 | 0.8826 | 0.0090 | 0.0170 | 0.0214 | 0.0158 | 1.25 |
| Cu a | 0.3421 | 0.1628 | 0.9268 | 0.0090 | 0.0103 | 0.0553 | 0.0249 | 1.96 |
| Cu a | 0.3555 | 0.4158 | 0.9554 | 0.0083 | 0.0098 | 0.0164 | 0.0115 | 0.91 |
| Cu a | 0.7973 | 0.0698 | 0.0796 | 0.0105 | 0.0133 | 0.0248 | 0.0162 | 1.28 |
| Cu a | 0.3166 | 0.9004 | 0.8813 | 0.0108 | 0.0138 | 0.0171 | 0.0139 | 1.10 |
| Cu a | 0.6756 | 0.8329 | 0.9129 | 0.0085 | 0.0123 | 0.0412 | 0.0206 | 1.63 |
| Cu a | 0.6854 | 0.0917 | 0.9423 | 0.0097 | 0.0125 | 0.0161 | 0.0128 | 1.01 |
| Cu a | 0.0632 | 0.5172 | 0.8642 | 0.0125 | 0.0131 | 0.0789 | 0.0348 | 2.75 |
| Cu a | 0.7162 | 0.5750 | 0.0215 | 0.0086 | 0.0110 | 0.0218 | 0.0138 | 1.09 |
| Ga a | 0.7493 | 0.3871 | 0.7737 | 0.0149 | 0.0212 | 0.0391 | 0.0251 | 1.98 |
| Ga a | 0.4542 | 0.7306 | 0.7833 | 0.0154 | 0.0212 | 0.0218 | 0.0195 | 1.54 |
| Ga a | 0.0971 | 0.2503 | 0.0376 | 0.0108 | 0.0154 | 0.0280 | 0.0181 | 1.43 |
| Ga a | 0.7135 | 0.3563 | 0.9282 | 0.0090 | 0.0113 | 0.0207 | 0.0137 | 1.08 |
| Ga a | 0.0194 | 0.9965 | 0.9596 | 0.0081 | 0.0099 | 0.0671 | 0.0284 | 2.24 |
| Ga a | 0.3253 | 0.3815 | 0.8109 | 0.0153 | 0.0159 | 0.0261 | 0.0191 | 1.51 |
| Ga a | 0.4000 | 0.9511 | 0.0279 | 0.0121 | 0.0134 | 0.0239 | 0.0165 | 1.30 |
| Ga a | 0.7391 | 0.8157 | 0.0720 | 0.0108 | 0.0173 | 0.0423 | 0.0235 | 1.85 |
| Ga a | 0.3762 | 0.6739 | 0.9636 | 0.0091 | 0.0119 | 0.0253 | 0.0154 | 1.22 |
| In a | 0.6004 | 0.2775 | 0.0761 | 0.0108 | 0.0157 | 0.0692 | 0.0319 | 2.52 |
| In a | 0.9485 | 0.7407 | 0.7922 | 0.0104 | 0.0164 | 0.0197 | 0.0155 | 1.22 |
| In a | 0.4086 | 0.5171 | 0.1187 | 0.0105 | 0.0115 | 0.0197 | 0.0139 | 1.10 |
| In a | 0.1147 | 0.5230 | 0.6928 | 0.0125 | 0.0189 | 0.0368 | 0.0227 | 1.80 |
| In a | 0.4033 | 0.2351 | 0.6695 | 0.0108 | 0.0198 | 0.0446 | 0.0251 | 1.98 |
| In a | 0.6209 | 0.0595 | 0.7928 | 0.0143 | 0.0158 | 0.0180 | 0.0160 | 1.26 |
| In a | 0.1233 | 0.0710 | 0.7790 | 0.0127 | 0.0151 | 0.0228 | 0.0169 | 1.33 |
| In a | 0.7391 | 0.8837 | 0.6702 | 0.0107 | 0.0223 | 0.0243 | 0.0191 | 1.51 |
| In a | 0.1277 | 0.7299 | 0.1096 | 0.0121 | 0.0130 | 0.0166 | 0.0139 | 1.10 |

| T (K) | Mean U of Li | Mean U of C | Mean U of Na | Mean U of Cu | Mean U of Ga | Mean U of In |
| --- | --- | --- | --- | --- | --- | --- |
| 0 | 0.0088 | 0.0059 | 0.0062 | 0.0025 | 0.0026 | 0.0022 |
| 100 | 0.0110 | 0.0080 | 0.0106 | 0.0064 | 0.0071 | 0.0068 |
| 200 | 0.0159 | 0.0124 | 0.0188 | 0.0119 | 0.0134 | 0.0131 |
| 300 | 0.0217 | 0.0175 | 0.0275 | 0.0177 | 0.0199 | 0.0194 |
| 400 | 0.0278 | 0.0228 | 0.0363 | 0.0234 | 0.0264 | 0.0258 |
| 600 | 0.0406 | 0.0335 | 0.0541 | 0.0350 | 0.0395 | 0.0387 |
| 900 | 0.0601 | 0.0498 | 0.0809 | 0.0524 | 0.0592 | 0.0580 |

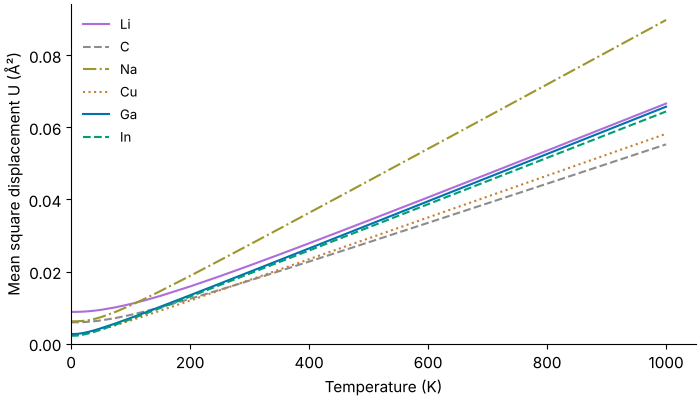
The harmonic mean square displacement along one direction in F1-15, averaged over directions and over each element's atoms. What remains at 0 K is zero-point motion.

#### The strongest X-ray line, worked through

For 0 0 1, d = 17.4994 Å, so 2θ = 5.05° and sin θ/λ = 0.0286 per Å. Each element's sum is over its atoms in the calculated cell of 60, and holds their phases and thermal factors.

| Element | f (electrons) | Sum, real part | Imaginary part |
| --- | --- | --- | --- |
| Li | 2.89 | −3.041 | 7.036 |
| C | 5.92 | −7.795 | 7.200 |
| Na | 10.84 | −5.412 | 0.930 |
| Cu | 28.81 | 10.283 | −4.051 |
| Ga | 30.75 | 6.416 | −2.958 |
| In | 48.65 | 1.785 | −3.822 |

Adding f times each sum gives |F| = 566.3 electrons. The line's strength is |F|² times the number of equivalent reflections, 2, times the Lorentz and polarisation factor (1 + cos²2θ)/(sin²θ·cos θ) = 1029.2. Neutrons have the same form without the factor 1 + cos²2θ.

#### Lines

From 2θ = 3.1° to 70°, 75 distinct reflections reach 1% of the strongest for X-rays or for neutrons. Reflections that overlap are listed apart.

| h k l | d (Å) | 2θ (°) | Equivalents | X-ray F (electrons) | X-ray strength (strongest = 100) | Neutron F (fm) | Neutron strength (strongest = 100) |
| --- | --- | --- | --- | --- | --- | --- | --- |
| 0 0 1 | 17.4994 | 5.05 | 2 | 566.3 | 100.0 | 74.3 | 100.0 |
| 0 0 2 | 8.7497 | 10.10 | 2 | 99.0 | 0.8 | 95.5 | 41.5 |
| 0 1 −1 | 8.3785 | 10.55 | 2 | 49.0 | 0.2 | 17.1 | 1.2 |
| 0 1 1 | 7.9874 | 11.07 | 2 | 43.7 | 0.1 | 16.9 | 1.1 |
| 0 0 4 | 4.3748 | 20.28 | 2 | 19.1 | 0.0 | 30.6 | 1.1 |
| 1 1 1 | 4.3097 | 20.59 | 2 | 83.2 | 0.1 | 36.9 | 1.5 |
| 1 1 2 | 3.8688 | 22.97 | 2 | 212.2 | 0.6 | 62.1 | 3.5 |
| −1 2 2 | 3.8623 | 23.01 | 2 | 98.8 | 0.1 | 60.0 | 3.2 |
| 1 1 −3 | 3.8560 | 23.05 | 2 | 214.0 | 0.7 | 62.6 | 3.5 |
| 1 −2 2 | 3.7485 | 23.72 | 2 | 80.5 | 0.1 | 55.0 | 2.6 |
| 0 0 5 | 3.4999 | 25.43 | 2 | 90.5 | 0.1 | 60.5 | 2.7 |
| −1 2 3 | 3.4851 | 25.54 | 2 | 173.3 | 0.3 | 52.8 | 2.1 |
| 1 1 3 | 3.4037 | 26.16 | 2 | 14.8 | 0.0 | 39.0 | 1.1 |
| 1 1 −4 | 3.3915 | 26.26 | 2 | 25.3 | 0.0 | 52.3 | 1.9 |
| 1 −2 3 | 3.3609 | 26.50 | 2 | 202.0 | 0.4 | 72.3 | 3.6 |
| −2 1 1 | 3.1515 | 28.30 | 2 | 48.7 | 0.0 | 54.9 | 1.8 |
| 2 −1 0 | 3.1369 | 28.43 | 2 | 85.8 | 0.1 | 80.0 | 3.8 |
| 0 3 0 | 3.0824 | 28.94 | 2 | 71.6 | 0.0 | 77.9 | 3.5 |
| −2 1 2 | 3.0676 | 29.09 | 2 | 168.9 | 0.2 | 65.0 | 2.4 |
| 0 3 −1 | 3.0661 | 29.10 | 2 | 59.9 | 0.0 | 71.0 | 2.9 |
| 2 −1 1 | 3.0275 | 29.48 | 2 | 153.4 | 0.2 | 67.1 | 2.5 |
| 0 3 1 | 3.0061 | 29.69 | 2 | 177.4 | 0.3 | 55.4 | 1.7 |
| 1 1 4 | 2.9834 | 29.93 | 2 | 166.3 | 0.2 | 52.1 | 1.5 |
| 1 −2 4 | 2.9825 | 29.94 | 2 | 158.9 | 0.2 | 50.6 | 1.4 |
| 1 1 −5 | 2.9728 | 30.03 | 2 | 285.5 | 0.7 | 69.1 | 2.6 |
| 0 3 −2 | 2.9614 | 30.15 | 2 | 184.3 | 0.3 | 65.2 | 2.3 |
| 0 0 6 | 2.9166 | 30.63 | 2 | 183.0 | 0.3 | 84.5 | 3.7 |
| −1 2 5 | 2.7471 | 32.57 | 2 | 192.9 | 0.3 | 74.6 | 2.6 |
| 0 1 6 | 2.7365 | 32.70 | 2 | 142.7 | 0.1 | 48.5 | 1.1 |
| 1 −2 5 | 2.6459 | 33.85 | 2 | 155.8 | 0.2 | 89.3 | 3.5 |
| 0 0 7 | 2.4999 | 35.89 | 2 | 285.3 | 0.5 | 79.9 | 2.5 |
| −2 1 5 | 2.4829 | 36.15 | 2 | 307.2 | 0.5 | 74.5 | 2.1 |
| 2 −1 4 | 2.4203 | 37.12 | 2 | 288.0 | 0.4 | 63.1 | 1.5 |
| 0 3 −5 | 2.3825 | 37.73 | 2 | 304.2 | 0.5 | 64.1 | 1.5 |
| 1 1 6 | 2.3312 | 38.59 | 2 | 407.1 | 0.8 | 100.6 | 3.4 |
| 1 1 −7 | 2.3239 | 38.72 | 2 | 380.2 | 0.7 | 86.6 | 2.5 |
| 2 2 −1 | 2.3156 | 38.86 | 2 | 500.9 | 1.2 | 111.8 | 4.2 |
| −2 1 6 | 2.2708 | 39.66 | 2 | 461.5 | 0.9 | 98.2 | 3.1 |
| 2 0 −6 | 2.2612 | 39.83 | 2 | 147.6 | 0.1 | 62.6 | 1.3 |
| 0 3 5 | 2.2496 | 40.05 | 2 | 488.5 | 1.0 | 127.5 | 5.2 |
| 2 −1 5 | 2.2123 | 40.75 | 2 | 544.7 | 1.2 | 139.6 | 6.0 |
| −1 2 7 | 2.1883 | 41.22 | 2 | 160.2 | 0.1 | 63.3 | 1.2 |
| 0 0 8 | 2.1874 | 41.24 | 2 | 143.9 | 0.1 | 63.4 | 1.2 |
| 0 3 −6 | 2.1825 | 41.34 | 2 | 426.8 | 0.7 | 102.0 | 3.1 |
| 2 −4 0 | 2.1121 | 42.78 | 2 | 630.4 | 1.5 | 193.0 | 10.6 |
| −2 4 1 | 2.1065 | 42.90 | 2 | 547.9 | 1.1 | 129.2 | 4.7 |
| 1 1 7 | 2.0868 | 43.32 | 2 | 335.3 | 0.4 | 90.7 | 2.3 |
| 1 1 −8 | 2.0807 | 43.46 | 2 | 412.5 | 0.6 | 115.7 | 3.7 |
| −2 1 7 | 2.0754 | 43.57 | 2 | 327.4 | 0.4 | 81.0 | 1.8 |
| −2 4 2 | 2.0713 | 43.67 | 2 | 305.0 | 0.3 | 115.3 | 3.6 |
| 0 3 6 | 2.0599 | 43.92 | 2 | 369.5 | 0.5 | 85.5 | 2.0 |
| 3 0 −1 | 2.0503 | 44.14 | 2 | 293.4 | 0.3 | 91.0 | 2.2 |
| 3 0 −2 | 2.0400 | 44.37 | 2 | 377.3 | 0.5 | 118.3 | 3.7 |
| 3 0 0 | 2.0328 | 44.54 | 2 | 388.7 | 0.5 | 124.2 | 4.1 |
| 2 −1 6 | 2.0226 | 44.77 | 2 | 341.8 | 0.4 | 98.5 | 2.5 |
| 1 4 −1 | 2.0113 | 45.04 | 2 | 243.2 | 0.2 | 90.0 | 2.1 |
| −2 4 3 | 2.0107 | 45.05 | 2 | 130.7 | 0.1 | 64.1 | 1.1 |
| 3 0 −3 | 2.0031 | 45.23 | 2 | 339.2 | 0.4 | 100.1 | 2.6 |
| 1 4 0 | 2.0030 | 45.23 | 2 | 364.4 | 0.4 | 122.2 | 3.8 |
| 0 3 −7 | 1.9990 | 45.33 | 2 | 298.4 | 0.3 | 104.9 | 2.8 |
| 1 4 −2 | 1.9933 | 45.47 | 2 | 331.5 | 0.4 | 106.2 | 2.9 |
| 3 0 1 | 1.9895 | 45.56 | 2 | 241.7 | 0.2 | 84.2 | 1.8 |
| 1 4 1 | 1.9694 | 46.05 | 2 | 348.6 | 0.4 | 105.0 | 2.7 |
| 1 4 −3 | 1.9511 | 46.51 | 2 | 238.2 | 0.2 | 75.0 | 1.4 |
| 3 0 −4 | 1.9436 | 46.70 | 2 | 161.8 | 0.1 | 68.5 | 1.1 |
| 1 4 2 | 1.9141 | 47.46 | 2 | 216.9 | 0.1 | 76.2 | 1.4 |
| −2 1 8 | 1.9002 | 47.83 | 2 | 158.8 | 0.1 | 78.4 | 1.4 |
| 0 3 7 | 1.8889 | 48.13 | 2 | 242.6 | 0.2 | 103.4 | 2.5 |
| 2 −1 7 | 1.8534 | 49.12 | 2 | 136.4 | 0.1 | 78.8 | 1.4 |
| 1 −5 5 | 1.6873 | 54.33 | 2 | 143.3 | 0.0 | 87.3 | 1.4 |
| 2 −4 6 | 1.6805 | 54.57 | 2 | 153.2 | 0.1 | 81.3 | 1.2 |
| −3 3 8 | 1.5162 | 61.07 | 2 | 302.8 | 0.2 | 93.0 | 1.4 |
| 0 0 12 | 1.4583 | 63.77 | 2 | 212.1 | 0.1 | 86.9 | 1.1 |
| −1 2 12 | 1.3950 | 67.04 | 2 | 234.9 | 0.1 | 89.4 | 1.1 |
| 1 −2 12 | 1.3625 | 68.85 | 2 | 254.4 | 0.1 | 89.9 | 1.1 |

### Limits

As a test, six supercells were drawn from the harmonic phonons' own distribution of displacements, with zero-point motion. This is the rms force that the harmonic constants miss in them, as a share of the whole, at the first of 100, 300 and 600 K where it passes 40%. The test's supercell is smaller than the phonons', and has harmonic constants of its own. A large share need not shift an element's mean frequency much.

| T (K) | All atoms of F1-15 | Li | C | Na | Cu | Ga | In |
| --- | --- | --- | --- | --- | --- | --- | --- |
| 300 | 59% | 34% | 62% | 43% | 44% | 44% | 36% |

Texture, absorption, anomalous scattering and diffuse scattering are left out. Neutrons are strongly absorbed by natural In, and that absorption is left out. In F1-15 59% of the rms force at 300 K isn't harmonic, so its values at that temperature and above are rough. No separate long-range electric term is added to the phonons, so the splitting of longitudinal from transverse optical modes is missing at Γ and rough near it.

DFT did not finish relaxing F1-15, so its peaks' angles, and their shifts in the learned potential's cell, are for a cell that isn't at DFT's minimum.

## Local structure and the atoms' vibrations of polymorph F1-15

The phonons here are calculated in the learned interatomic potential that was used for the structure search.

Total scattering and X-ray absorption fine structure see distances between atoms, blurred by vibration. Neighbours tend to move together, so the blur is less than their separate motions would give. For two atoms joined by the unit vector d, the mean square relative displacement is σ² = d·U₁·d + d·U₂·d − 2⟨(d·u₁)(d·u₂)⟩, where U is an atom's own mean square displacement and the last term is summed over all the phonons with their phases.

### Polymorph F1-15

The phonons are the learned potential's, from a supercell of 2520 atoms and a mesh of 10×6×4 wave vectors. Distances are those of its static structure, with no thermal expansion.

#### Near contacts

Each row is a set of contacts that symmetry makes equal, in the first shell of its two elements. Two elements are listed if their shortest distance is within 1.25 times the larger of their nearest-neighbour distances. A shell ends at the widest gap in their distances that begins within 1.35 times the shortest. σ² is in Å². The last column is the share of the two atoms' separate motion at 300 K that their moving together removes.

| Pair | Length (Å) | In the primitive cell | σ² at 20 K | σ² at 100 K | σ² at 200 K | σ² at 300 K | σ² at 450 K | σ² at 600 K | Correlation |
| --- | --- | --- | --- | --- | --- | --- | --- | --- | --- |
| Li–Li | 2.581 | 1 | 0.0116 | 0.0121 | 0.0140 | 0.0170 | 0.0226 | 0.0287 | 48% |
| Li–Li | 2.671 | 1 | 0.0126 | 0.0131 | 0.0155 | 0.0192 | 0.0258 | 0.0330 | 47% |
| Li–C | 2.111 | 1 | 0.0077 | 0.0078 | 0.0086 | 0.0102 | 0.0132 | 0.0165 | 65% |
| Li–C | 2.149 | 1 | 0.0084 | 0.0085 | 0.0097 | 0.0117 | 0.0154 | 0.0195 | 59% |
| Li–C | 2.150 | 1 | 0.0083 | 0.0085 | 0.0097 | 0.0118 | 0.0156 | 0.0198 | 60% |
| Li–C | 2.156 | 1 | 0.0088 | 0.0090 | 0.0102 | 0.0124 | 0.0165 | 0.0209 | 60% |
| Li–C | 2.162 | 1 | 0.0084 | 0.0087 | 0.0101 | 0.0123 | 0.0163 | 0.0207 | 61% |
| Li–C | 2.166 | 1 | 0.0090 | 0.0093 | 0.0107 | 0.0131 | 0.0175 | 0.0223 | 62% |
| Li–C | 2.173 | 1 | 0.0089 | 0.0091 | 0.0106 | 0.0130 | 0.0173 | 0.0220 | 57% |
| Li–C | 2.195 | 1 | 0.0092 | 0.0095 | 0.0113 | 0.0140 | 0.0188 | 0.0240 | 59% |
| Li–C | 2.199 | 1 | 0.0094 | 0.0097 | 0.0115 | 0.0142 | 0.0192 | 0.0245 | 55% |
| Li–C | 2.202 | 1 | 0.0096 | 0.0099 | 0.0116 | 0.0142 | 0.0190 | 0.0242 | 55% |
| Li–C | 2.213 | 1 | 0.0099 | 0.0102 | 0.0118 | 0.0145 | 0.0194 | 0.0248 | 55% |
| Li–C | 2.221 | 1 | 0.0097 | 0.0100 | 0.0118 | 0.0147 | 0.0197 | 0.0252 | 51% |
| Li–C | 2.226 | 1 | 0.0103 | 0.0107 | 0.0129 | 0.0163 | 0.0222 | 0.0285 | 50% |
| Li–C | 2.240 | 1 | 0.0104 | 0.0109 | 0.0133 | 0.0169 | 0.0232 | 0.0298 | 51% |
| Li–C | 2.243 | 1 | 0.0103 | 0.0107 | 0.0128 | 0.0160 | 0.0216 | 0.0277 | 57% |
| Li–C | 2.250 | 1 | 0.0105 | 0.0110 | 0.0133 | 0.0169 | 0.0230 | 0.0296 | 48% |
| Li–C | 2.255 | 1 | 0.0115 | 0.0120 | 0.0147 | 0.0187 | 0.0257 | 0.0331 | 56% |
| Li–C | 2.260 | 1 | 0.0102 | 0.0107 | 0.0127 | 0.0159 | 0.0216 | 0.0276 | 48% |
| Li–C | 2.268 | 1 | 0.0116 | 0.0122 | 0.0151 | 0.0193 | 0.0266 | 0.0344 | 53% |
| Li–C | 2.269 | 1 | 0.0106 | 0.0111 | 0.0137 | 0.0175 | 0.0240 | 0.0309 | 44% |
| Li–C | 2.270 | 1 | 0.0114 | 0.0122 | 0.0156 | 0.0204 | 0.0283 | 0.0366 | 47% |
| Li–C | 2.277 | 1 | 0.0113 | 0.0120 | 0.0152 | 0.0196 | 0.0271 | 0.0350 | 43% |
| Li–C | 2.291 | 1 | 0.0113 | 0.0120 | 0.0148 | 0.0189 | 0.0260 | 0.0335 | 43% |
| Li–C | 2.304 | 1 | 0.0110 | 0.0118 | 0.0147 | 0.0189 | 0.0260 | 0.0335 | 39% |
| Li–C | 2.321 | 1 | 0.0114 | 0.0122 | 0.0153 | 0.0197 | 0.0272 | 0.0351 | 41% |
| Li–C | 2.323 | 1 | 0.0113 | 0.0121 | 0.0151 | 0.0195 | 0.0269 | 0.0347 | 44% |
| Li–C | 2.342 | 1 | 0.0114 | 0.0122 | 0.0154 | 0.0199 | 0.0275 | 0.0355 | 41% |
| Li–C | 2.406 | 1 | 0.0136 | 0.0147 | 0.0193 | 0.0255 | 0.0358 | 0.0466 | 36% |
| Li–C | 2.418 | 1 | 0.0140 | 0.0150 | 0.0198 | 0.0263 | 0.0370 | 0.0482 | 38% |
| Li–C | 2.432 | 1 | 0.0141 | 0.0158 | 0.0214 | 0.0286 | 0.0405 | 0.0528 | 30% |
| Li–C | 2.437 | 1 | 0.0141 | 0.0160 | 0.0220 | 0.0297 | 0.0421 | 0.0549 | 38% |
| Li–C | 2.444 | 1 | 0.0140 | 0.0156 | 0.0211 | 0.0283 | 0.0400 | 0.0521 | 32% |
| Li–C | 2.529 | 1 | 0.0165 | 0.0203 | 0.0303 | 0.0421 | 0.0607 | 0.0798 | 11% |
| Li–C | 2.590 | 1 | 0.0160 | 0.0186 | 0.0266 | 0.0365 | 0.0523 | 0.0686 | 21% |
| Li–C | 2.629 | 1 | 0.0144 | 0.0168 | 0.0238 | 0.0325 | 0.0464 | 0.0607 | 20% |
| Li–C | 2.632 | 1 | 0.0184 | 0.0241 | 0.0378 | 0.0533 | 0.0776 | 0.1023 | 1% |
| Li–C | 2.665 | 1 | 0.0162 | 0.0205 | 0.0308 | 0.0428 | 0.0618 | 0.0812 | 7% |
| Li–C | 2.784 | 1 | 0.0160 | 0.0191 | 0.0279 | 0.0384 | 0.0552 | 0.0725 | 12% |
| Na–Li | 2.777 | 1 | 0.0102 | 0.0119 | 0.0164 | 0.0220 | 0.0311 | 0.0405 | 45% |
| Na–Li | 2.804 | 1 | 0.0102 | 0.0114 | 0.0151 | 0.0199 | 0.0279 | 0.0363 | 50% |
| Na–Li | 2.817 | 1 | 0.0114 | 0.0132 | 0.0184 | 0.0248 | 0.0352 | 0.0460 | 52% |
| Na–Li | 2.822 | 1 | 0.0114 | 0.0127 | 0.0172 | 0.0230 | 0.0325 | 0.0423 | 55% |
| Na–Li | 2.911 | 1 | 0.0110 | 0.0126 | 0.0173 | 0.0233 | 0.0329 | 0.0430 | 44% |
| Na–Li | 2.938 | 1 | 0.0112 | 0.0128 | 0.0177 | 0.0237 | 0.0336 | 0.0439 | 44% |
| Na–Li | 2.940 | 1 | 0.0109 | 0.0125 | 0.0172 | 0.0231 | 0.0327 | 0.0427 | 42% |
| Na–Li | 2.952 | 1 | 0.0121 | 0.0139 | 0.0193 | 0.0261 | 0.0372 | 0.0486 | 52% |
| Na–Li | 2.954 | 1 | 0.0121 | 0.0153 | 0.0225 | 0.0310 | 0.0445 | 0.0583 | 40% |
| Na–Li | 2.976 | 1 | 0.0121 | 0.0152 | 0.0225 | 0.0310 | 0.0445 | 0.0584 | 35% |
| Na–Li | 3.030 | 1 | 0.0116 | 0.0136 | 0.0192 | 0.0261 | 0.0371 | 0.0486 | 39% |
| Na–Li | 3.056 | 1 | 0.0103 | 0.0116 | 0.0155 | 0.0205 | 0.0288 | 0.0375 | 41% |
| Na–Li | 3.117 | 1 | 0.0120 | 0.0143 | 0.0203 | 0.0276 | 0.0394 | 0.0516 | 35% |
| Na–Li | 3.123 | 1 | 0.0122 | 0.0143 | 0.0204 | 0.0278 | 0.0398 | 0.0521 | 40% |
| Na–Li | 3.168 | 1 | 0.0124 | 0.0153 | 0.0224 | 0.0308 | 0.0442 | 0.0580 | 33% |
| Na–Li | 3.172 | 1 | 0.0121 | 0.0151 | 0.0220 | 0.0302 | 0.0434 | 0.0569 | 36% |
| Na–Li | 3.248 | 1 | 0.0128 | 0.0151 | 0.0216 | 0.0295 | 0.0423 | 0.0554 | 35% |
| Na–Li | 3.248 | 1 | 0.0115 | 0.0137 | 0.0195 | 0.0265 | 0.0377 | 0.0494 | 34% |
| Na–Li | 3.277 | 1 | 0.0123 | 0.0147 | 0.0214 | 0.0293 | 0.0420 | 0.0550 | 28% |
| Na–Li | 3.355 | 1 | 0.0111 | 0.0134 | 0.0192 | 0.0262 | 0.0373 | 0.0488 | 26% |
| Na–Li | 3.445 | 1 | 0.0122 | 0.0146 | 0.0211 | 0.0288 | 0.0412 | 0.0540 | 23% |
| Na–Li | 3.499 | 1 | 0.0125 | 0.0152 | 0.0221 | 0.0303 | 0.0435 | 0.0570 | 21% |
| Na–Li | 3.587 | 1 | 0.0161 | 0.0204 | 0.0314 | 0.0442 | 0.0642 | 0.0847 | 25% |
| Li–Cu | 2.545 | 1 | 0.0081 | 0.0089 | 0.0115 | 0.0149 | 0.0207 | 0.0268 | 54% |
| Li–Ga | 2.945 | 1 | 0.0127 | 0.0161 | 0.0247 | 0.0346 | 0.0502 | 0.0661 | 38% |
| Li–Ga | 2.956 | 1 | 0.0120 | 0.0153 | 0.0234 | 0.0326 | 0.0472 | 0.0622 | 34% |
| Li–Ga | 3.062 | 1 | 0.0120 | 0.0168 | 0.0266 | 0.0376 | 0.0547 | 0.0722 | 15% |
| Li–Ga | 3.274 | 1 | 0.0133 | 0.0208 | 0.0343 | 0.0489 | 0.0717 | 0.0948 | 15% |
| Li–Ga | 3.476 | 1 | 0.0147 | 0.0309 | 0.0549 | 0.0801 | 0.1185 | 0.1572 | 6% |
| Li–In | 2.821 | 1 | 0.0082 | 0.0091 | 0.0120 | 0.0158 | 0.0221 | 0.0287 | 45% |
| Li–In | 2.937 | 1 | 0.0100 | 0.0121 | 0.0174 | 0.0237 | 0.0340 | 0.0445 | 38% |
| Li–In | 2.944 | 1 | 0.0103 | 0.0122 | 0.0176 | 0.0241 | 0.0345 | 0.0452 | 36% |
| Li–In | 2.960 | 1 | 0.0095 | 0.0112 | 0.0158 | 0.0215 | 0.0306 | 0.0401 | 40% |
| Li–In | 2.973 | 1 | 0.0096 | 0.0115 | 0.0164 | 0.0223 | 0.0318 | 0.0416 | 31% |
| Li–In | 3.017 | 1 | 0.0104 | 0.0126 | 0.0184 | 0.0252 | 0.0362 | 0.0475 | 38% |
| Li–In | 3.047 | 1 | 0.0122 | 0.0143 | 0.0211 | 0.0292 | 0.0421 | 0.0554 | 39% |
| C–C | 1.256 | 1 | 0.0015 | 0.0015 | 0.0015 | 0.0015 | 0.0015 | 0.0015 | 94% |
| C–C | 1.258 | 1 | 0.0015 | 0.0015 | 0.0015 | 0.0015 | 0.0015 | 0.0015 | 95% |
| C–C | 1.259 | 1 | 0.0015 | 0.0015 | 0.0015 | 0.0015 | 0.0015 | 0.0015 | 94% |
| C–C | 1.259 | 1 | 0.0015 | 0.0015 | 0.0015 | 0.0015 | 0.0015 | 0.0015 | 93% |
| C–C | 1.260 | 1 | 0.0015 | 0.0015 | 0.0015 | 0.0015 | 0.0015 | 0.0015 | 94% |
| C–C | 1.260 | 1 | 0.0015 | 0.0015 | 0.0015 | 0.0015 | 0.0015 | 0.0015 | 94% |
| Na–C | 2.549 | 1 | 0.0084 | 0.0092 | 0.0123 | 0.0166 | 0.0235 | 0.0306 | 57% |
| Na–C | 2.592 | 1 | 0.0083 | 0.0096 | 0.0135 | 0.0183 | 0.0261 | 0.0342 | 44% |
| Na–C | 2.610 | 1 | 0.0085 | 0.0095 | 0.0130 | 0.0175 | 0.0249 | 0.0326 | 46% |
| Na–C | 2.615 | 1 | 0.0090 | 0.0103 | 0.0145 | 0.0199 | 0.0284 | 0.0372 | 43% |
| Na–C | 2.639 | 1 | 0.0089 | 0.0101 | 0.0143 | 0.0195 | 0.0279 | 0.0365 | 42% |
| Na–C | 2.655 | 1 | 0.0104 | 0.0135 | 0.0212 | 0.0298 | 0.0434 | 0.0572 | 42% |
| Na–C | 2.660 | 1 | 0.0101 | 0.0131 | 0.0204 | 0.0288 | 0.0419 | 0.0552 | 41% |
| Na–C | 2.669 | 1 | 0.0096 | 0.0124 | 0.0195 | 0.0276 | 0.0402 | 0.0530 | 35% |
| Na–C | 2.690 | 1 | 0.0101 | 0.0123 | 0.0184 | 0.0256 | 0.0370 | 0.0487 | 39% |
| Na–C | 2.690 | 1 | 0.0101 | 0.0122 | 0.0183 | 0.0255 | 0.0369 | 0.0486 | 38% |
| Na–C | 2.705 | 1 | 0.0110 | 0.0138 | 0.0215 | 0.0304 | 0.0443 | 0.0584 | 39% |
| Na–C | 2.705 | 1 | 0.0106 | 0.0131 | 0.0199 | 0.0279 | 0.0405 | 0.0533 | 43% |
| Na–C | 2.708 | 1 | 0.0111 | 0.0136 | 0.0208 | 0.0292 | 0.0424 | 0.0559 | 42% |
| Na–C | 2.720 | 1 | 0.0104 | 0.0129 | 0.0197 | 0.0276 | 0.0400 | 0.0527 | 35% |
| Na–C | 2.723 | 1 | 0.0092 | 0.0107 | 0.0156 | 0.0216 | 0.0311 | 0.0408 | 36% |
| Na–C | 2.730 | 1 | 0.0091 | 0.0104 | 0.0149 | 0.0204 | 0.0292 | 0.0383 | 35% |
| Na–C | 2.730 | 1 | 0.0096 | 0.0111 | 0.0161 | 0.0222 | 0.0320 | 0.0420 | 34% |
| Na–C | 2.733 | 1 | 0.0118 | 0.0156 | 0.0253 | 0.0362 | 0.0531 | 0.0701 | 25% |
| Na–C | 2.735 | 1 | 0.0108 | 0.0139 | 0.0220 | 0.0312 | 0.0455 | 0.0600 | 27% |
| Na–C | 2.741 | 1 | 0.0107 | 0.0131 | 0.0200 | 0.0280 | 0.0406 | 0.0535 | 34% |
| Na–C | 2.746 | 1 | 0.0114 | 0.0147 | 0.0234 | 0.0332 | 0.0485 | 0.0640 | 25% |
| Na–C | 2.747 | 1 | 0.0092 | 0.0107 | 0.0154 | 0.0211 | 0.0303 | 0.0398 | 31% |
| Na–C | 2.748 | 1 | 0.0101 | 0.0121 | 0.0181 | 0.0252 | 0.0364 | 0.0478 | 33% |
| Na–C | 2.758 | 1 | 0.0122 | 0.0181 | 0.0304 | 0.0438 | 0.0645 | 0.0853 | 21% |
| Na–C | 2.767 | 1 | 0.0118 | 0.0160 | 0.0262 | 0.0375 | 0.0551 | 0.0728 | 18% |
| Na–C | 2.778 | 1 | 0.0116 | 0.0147 | 0.0230 | 0.0325 | 0.0474 | 0.0625 | 31% |
| Na–C | 2.790 | 1 | 0.0115 | 0.0149 | 0.0234 | 0.0331 | 0.0483 | 0.0637 | 32% |
| Na–C | 2.834 | 1 | 0.0114 | 0.0146 | 0.0230 | 0.0325 | 0.0475 | 0.0626 | 20% |
| Na–C | 2.854 | 1 | 0.0144 | 0.0206 | 0.0344 | 0.0495 | 0.0729 | 0.0966 | 25% |
| Na–C | 2.930 | 1 | 0.0106 | 0.0141 | 0.0227 | 0.0323 | 0.0472 | 0.0624 | 10% |
| Na–C | 2.934 | 1 | 0.0167 | 0.0272 | 0.0477 | 0.0696 | 0.1030 | 0.1366 | −1% |
| Na–C | 2.970 | 1 | 0.0153 | 0.0231 | 0.0396 | 0.0574 | 0.0847 | 0.1123 | 0% |
| Na–C | 3.014 | 1 | 0.0144 | 0.0224 | 0.0387 | 0.0561 | 0.0829 | 0.1099 | −2% |
| Na–C | 3.036 | 1 | 0.0163 | 0.0274 | 0.0482 | 0.0703 | 0.1040 | 0.1381 | −4% |
| Na–C | 3.148 | 1 | 0.0148 | 0.0233 | 0.0402 | 0.0583 | 0.0862 | 0.1143 | −4% |
| Na–Cu | 2.897 | 1 | 0.0063 | 0.0085 | 0.0139 | 0.0198 | 0.0291 | 0.0385 | 50% |
| Na–Cu | 3.089 | 1 | 0.0068 | 0.0099 | 0.0167 | 0.0241 | 0.0355 | 0.0470 | 30% |
| Na–Ga | 3.122 | 1 | 0.0063 | 0.0092 | 0.0152 | 0.0219 | 0.0322 | 0.0426 | 37% |
| Na–Ga | 3.157 | 1 | 0.0061 | 0.0088 | 0.0145 | 0.0209 | 0.0306 | 0.0406 | 31% |
| Na–Ga | 3.270 | 1 | 0.0077 | 0.0123 | 0.0215 | 0.0313 | 0.0463 | 0.0615 | 38% |
| Na–Ga | 3.398 | 1 | 0.0089 | 0.0163 | 0.0293 | 0.0431 | 0.0639 | 0.0850 | 23% |
| Na–Ga | 3.583 | 1 | 0.0090 | 0.0162 | 0.0291 | 0.0427 | 0.0634 | 0.0843 | 11% |
| Na–Ga | 3.663 | 1 | 0.0100 | 0.0197 | 0.0362 | 0.0533 | 0.0793 | 0.1055 | 6% |
| Na–Ga | 3.699 | 1 | 0.0091 | 0.0168 | 0.0303 | 0.0444 | 0.0660 | 0.0877 | 6% |
| Na–In | 3.106 | 1 | 0.0053 | 0.0069 | 0.0109 | 0.0156 | 0.0228 | 0.0301 | 47% |
| Na–In | 3.126 | 1 | 0.0052 | 0.0068 | 0.0108 | 0.0153 | 0.0224 | 0.0296 | 44% |
| Na–In | 3.180 | 1 | 0.0065 | 0.0091 | 0.0154 | 0.0222 | 0.0327 | 0.0433 | 47% |
| Na–In | 3.231 | 1 | 0.0068 | 0.0101 | 0.0173 | 0.0250 | 0.0370 | 0.0490 | 48% |
| Na–In | 3.257 | 1 | 0.0069 | 0.0103 | 0.0177 | 0.0256 | 0.0379 | 0.0502 | 47% |
| Na–In | 3.258 | 1 | 0.0069 | 0.0106 | 0.0184 | 0.0267 | 0.0395 | 0.0523 | 49% |
| Na–In | 3.261 | 1 | 0.0064 | 0.0090 | 0.0152 | 0.0220 | 0.0323 | 0.0429 | 38% |
| Na–In | 3.280 | 1 | 0.0072 | 0.0109 | 0.0188 | 0.0273 | 0.0404 | 0.0536 | 47% |
| Na–In | 3.285 | 1 | 0.0071 | 0.0107 | 0.0185 | 0.0270 | 0.0398 | 0.0529 | 32% |
| Na–In | 3.308 | 1 | 0.0072 | 0.0115 | 0.0200 | 0.0292 | 0.0432 | 0.0573 | 56% |
| Na–In | 3.336 | 1 | 0.0073 | 0.0114 | 0.0199 | 0.0290 | 0.0429 | 0.0570 | 42% |
| Na–In | 3.349 | 1 | 0.0081 | 0.0136 | 0.0242 | 0.0354 | 0.0525 | 0.0697 | 48% |
| Na–In | 3.367 | 1 | 0.0079 | 0.0131 | 0.0231 | 0.0338 | 0.0502 | 0.0666 | 37% |
| Na–In | 3.382 | 1 | 0.0081 | 0.0132 | 0.0235 | 0.0344 | 0.0510 | 0.0677 | 41% |
| Na–In | 3.395 | 1 | 0.0084 | 0.0143 | 0.0256 | 0.0376 | 0.0558 | 0.0742 | 39% |
| Na–In | 3.414 | 1 | 0.0087 | 0.0156 | 0.0282 | 0.0415 | 0.0616 | 0.0819 | 41% |
| Na–In | 3.539 | 1 | 0.0095 | 0.0185 | 0.0341 | 0.0502 | 0.0748 | 0.0994 | 21% |
| Na–In | 3.549 | 1 | 0.0096 | 0.0184 | 0.0337 | 0.0497 | 0.0739 | 0.0983 | 22% |
| Na–In | 3.584 | 1 | 0.0082 | 0.0147 | 0.0264 | 0.0387 | 0.0575 | 0.0764 | 17% |
| Na–In | 3.684 | 1 | 0.0086 | 0.0167 | 0.0304 | 0.0448 | 0.0666 | 0.0886 | 9% |
| Na–In | 3.756 | 1 | 0.0080 | 0.0144 | 0.0259 | 0.0380 | 0.0564 | 0.0749 | 7% |
| Na–In | 3.880 | 1 | 0.0087 | 0.0161 | 0.0293 | 0.0431 | 0.0641 | 0.0852 | 6% |
| Na–In | 3.945 | 1 | 0.0080 | 0.0169 | 0.0310 | 0.0456 | 0.0679 | 0.0902 | −1% |
| Na–In | 3.966 | 1 | 0.0083 | 0.0158 | 0.0286 | 0.0421 | 0.0626 | 0.0831 | −1% |
| Na–In | 4.061 | 1 | 0.0089 | 0.0176 | 0.0323 | 0.0475 | 0.0707 | 0.0940 | −1% |
| Cu–Cu | 2.421 | 1 | 0.0026 | 0.0030 | 0.0045 | 0.0062 | 0.0090 | 0.0118 | 71% |
| Cu–Cu | 2.438 | 1 | 0.0025 | 0.0030 | 0.0045 | 0.0062 | 0.0089 | 0.0117 | 66% |
| Cu–Cu | 2.470 | 1 | 0.0027 | 0.0034 | 0.0051 | 0.0072 | 0.0105 | 0.0138 | 62% |
| Cu–Cu | 2.474 | 1 | 0.0029 | 0.0036 | 0.0055 | 0.0078 | 0.0114 | 0.0150 | 75% |
| Cu–Cu | 2.477 | 1 | 0.0029 | 0.0037 | 0.0058 | 0.0082 | 0.0119 | 0.0158 | 65% |
| Cu–Cu | 2.493 | 1 | 0.0028 | 0.0037 | 0.0057 | 0.0080 | 0.0117 | 0.0154 | 61% |
| Cu–Cu | 2.508 | 1 | 0.0030 | 0.0038 | 0.0059 | 0.0084 | 0.0122 | 0.0161 | 62% |
| Cu–Cu | 2.511 | 1 | 0.0031 | 0.0040 | 0.0063 | 0.0089 | 0.0130 | 0.0172 | 63% |
| Cu–Cu | 2.526 | 1 | 0.0031 | 0.0042 | 0.0067 | 0.0096 | 0.0141 | 0.0186 | 62% |
| Cu–Cu | 2.543 | 1 | 0.0030 | 0.0038 | 0.0060 | 0.0085 | 0.0125 | 0.0165 | 59% |
| Cu–Cu | 2.544 | 1 | 0.0031 | 0.0042 | 0.0067 | 0.0096 | 0.0140 | 0.0185 | 56% |
| Cu–Cu | 2.546 | 1 | 0.0032 | 0.0044 | 0.0071 | 0.0102 | 0.0150 | 0.0198 | 58% |
| Cu–Cu | 2.548 | 1 | 0.0033 | 0.0045 | 0.0073 | 0.0104 | 0.0153 | 0.0202 | 59% |
| Cu–Cu | 2.566 | 1 | 0.0033 | 0.0045 | 0.0073 | 0.0105 | 0.0154 | 0.0204 | 54% |
| Cu–Cu | 2.578 | 1 | 0.0035 | 0.0054 | 0.0091 | 0.0131 | 0.0193 | 0.0256 | 42% |
| Cu–Cu | 2.583 | 1 | 0.0037 | 0.0057 | 0.0096 | 0.0139 | 0.0205 | 0.0272 | 70% |
| Cu–Cu | 2.591 | 1 | 0.0040 | 0.0064 | 0.0111 | 0.0161 | 0.0238 | 0.0316 | 69% |
| Cu–Cu | 2.592 | 1 | 0.0035 | 0.0050 | 0.0083 | 0.0120 | 0.0177 | 0.0234 | 51% |
| Cu–Cu | 2.628 | 1 | 0.0037 | 0.0056 | 0.0095 | 0.0137 | 0.0201 | 0.0267 | 51% |
| Cu–Cu | 2.631 | 1 | 0.0039 | 0.0063 | 0.0110 | 0.0159 | 0.0235 | 0.0312 | 44% |
| Cu–Cu | 2.640 | 1 | 0.0041 | 0.0067 | 0.0117 | 0.0171 | 0.0253 | 0.0336 | 55% |
| Cu–Cu | 2.645 | 1 | 0.0041 | 0.0064 | 0.0111 | 0.0162 | 0.0239 | 0.0317 | 58% |
| Cu–Cu | 2.647 | 1 | 0.0040 | 0.0062 | 0.0106 | 0.0154 | 0.0228 | 0.0303 | 50% |
| Cu–Cu | 2.675 | 1 | 0.0040 | 0.0063 | 0.0109 | 0.0158 | 0.0233 | 0.0309 | 43% |
| Cu–Cu | 2.763 | 1 | 0.0049 | 0.0094 | 0.0172 | 0.0252 | 0.0375 | 0.0498 | 12% |
| Ga–Cu | 2.367 | 1 | 0.0023 | 0.0026 | 0.0037 | 0.0051 | 0.0073 | 0.0096 | 81% |
| Ga–Cu | 2.390 | 1 | 0.0023 | 0.0028 | 0.0041 | 0.0056 | 0.0081 | 0.0107 | 69% |
| Ga–Cu | 2.408 | 1 | 0.0025 | 0.0032 | 0.0050 | 0.0070 | 0.0102 | 0.0134 | 80% |
| Ga–Cu | 2.415 | 1 | 0.0025 | 0.0030 | 0.0044 | 0.0062 | 0.0089 | 0.0118 | 72% |
| Ga–Cu | 2.422 | 1 | 0.0027 | 0.0038 | 0.0060 | 0.0085 | 0.0124 | 0.0164 | 76% |
| Ga–Cu | 2.451 | 1 | 0.0028 | 0.0034 | 0.0053 | 0.0074 | 0.0108 | 0.0143 | 72% |
| Ga–Cu | 2.452 | 1 | 0.0026 | 0.0033 | 0.0050 | 0.0071 | 0.0103 | 0.0135 | 74% |
| Ga–Cu | 2.461 | 1 | 0.0026 | 0.0034 | 0.0052 | 0.0074 | 0.0107 | 0.0141 | 60% |
| Ga–Cu | 2.475 | 1 | 0.0027 | 0.0034 | 0.0052 | 0.0073 | 0.0107 | 0.0141 | 61% |
| Ga–Cu | 2.476 | 1 | 0.0029 | 0.0039 | 0.0061 | 0.0087 | 0.0128 | 0.0169 | 72% |
| Ga–Cu | 2.476 | 1 | 0.0031 | 0.0046 | 0.0076 | 0.0109 | 0.0161 | 0.0213 | 78% |
| Ga–Cu | 2.482 | 1 | 0.0027 | 0.0034 | 0.0052 | 0.0073 | 0.0107 | 0.0141 | 64% |
| Ga–Cu | 2.515 | 1 | 0.0029 | 0.0038 | 0.0059 | 0.0084 | 0.0123 | 0.0163 | 61% |
| Ga–Cu | 2.516 | 1 | 0.0031 | 0.0043 | 0.0070 | 0.0101 | 0.0147 | 0.0195 | 67% |
| Ga–Cu | 2.522 | 1 | 0.0031 | 0.0042 | 0.0067 | 0.0096 | 0.0141 | 0.0187 | 70% |
| Ga–Cu | 2.527 | 1 | 0.0030 | 0.0043 | 0.0070 | 0.0101 | 0.0148 | 0.0195 | 53% |
| Ga–Cu | 2.537 | 1 | 0.0032 | 0.0047 | 0.0078 | 0.0112 | 0.0165 | 0.0218 | 61% |
| Ga–Cu | 2.538 | 1 | 0.0031 | 0.0043 | 0.0070 | 0.0100 | 0.0147 | 0.0194 | 56% |
| Ga–Cu | 2.541 | 1 | 0.0034 | 0.0050 | 0.0084 | 0.0122 | 0.0179 | 0.0237 | 70% |
| Ga–Cu | 2.553 | 1 | 0.0034 | 0.0049 | 0.0083 | 0.0119 | 0.0175 | 0.0232 | 54% |
| Ga–Cu | 2.560 | 1 | 0.0036 | 0.0054 | 0.0093 | 0.0134 | 0.0198 | 0.0262 | 73% |
| Ga–Cu | 2.561 | 1 | 0.0030 | 0.0041 | 0.0066 | 0.0094 | 0.0138 | 0.0182 | 49% |
| Ga–Cu | 2.571 | 1 | 0.0032 | 0.0045 | 0.0075 | 0.0108 | 0.0158 | 0.0209 | 54% |
| Ga–Cu | 2.575 | 1 | 0.0034 | 0.0048 | 0.0079 | 0.0114 | 0.0167 | 0.0221 | 60% |
| Ga–Cu | 2.577 | 1 | 0.0032 | 0.0047 | 0.0078 | 0.0112 | 0.0165 | 0.0218 | 50% |
| Ga–Cu | 2.581 | 1 | 0.0033 | 0.0048 | 0.0080 | 0.0114 | 0.0168 | 0.0223 | 74% |
| Ga–Cu | 2.583 | 1 | 0.0036 | 0.0053 | 0.0090 | 0.0130 | 0.0192 | 0.0254 | 68% |
| Ga–Cu | 2.585 | 1 | 0.0036 | 0.0055 | 0.0094 | 0.0137 | 0.0202 | 0.0267 | 59% |
| Ga–Cu | 2.594 | 1 | 0.0034 | 0.0049 | 0.0082 | 0.0119 | 0.0175 | 0.0231 | 52% |
| Ga–Cu | 2.607 | 1 | 0.0036 | 0.0051 | 0.0086 | 0.0124 | 0.0183 | 0.0242 | 63% |
| Ga–Cu | 2.655 | 1 | 0.0043 | 0.0072 | 0.0126 | 0.0185 | 0.0274 | 0.0363 | 46% |
| Ga–Cu | 2.665 | 1 | 0.0043 | 0.0083 | 0.0149 | 0.0219 | 0.0325 | 0.0432 | 40% |
| Ga–Cu | 2.665 | 1 | 0.0038 | 0.0061 | 0.0105 | 0.0153 | 0.0226 | 0.0300 | 42% |
| Ga–Cu | 2.674 | 1 | 0.0039 | 0.0071 | 0.0125 | 0.0183 | 0.0271 | 0.0360 | 27% |
| Ga–Cu | 2.702 | 1 | 0.0041 | 0.0072 | 0.0127 | 0.0186 | 0.0276 | 0.0366 | 29% |
| Ga–Cu | 2.736 | 1 | 0.0047 | 0.0089 | 0.0161 | 0.0236 | 0.0351 | 0.0466 | 42% |
| Ga–Cu | 2.742 | 1 | 0.0044 | 0.0071 | 0.0124 | 0.0181 | 0.0268 | 0.0356 | 54% |
| Ga–Cu | 2.753 | 1 | 0.0058 | 0.0122 | 0.0227 | 0.0336 | 0.0501 | 0.0666 | 53% |
| Ga–Cu | 2.768 | 1 | 0.0056 | 0.0119 | 0.0221 | 0.0327 | 0.0487 | 0.0648 | 33% |
| Ga–Cu | 2.768 | 1 | 0.0056 | 0.0133 | 0.0249 | 0.0369 | 0.0550 | 0.0732 | 20% |
| Ga–Cu | 2.799 | 1 | 0.0057 | 0.0128 | 0.0240 | 0.0355 | 0.0529 | 0.0704 | 28% |
| Ga–Cu | 2.802 | 1 | 0.0090 | 0.0281 | 0.0545 | 0.0812 | 0.1215 | 0.1619 | 9% |
| Ga–Cu | 2.891 | 1 | 0.0063 | 0.0151 | 0.0286 | 0.0424 | 0.0633 | 0.0842 | 18% |
| Ga–Cu | 2.893 | 1 | 0.0074 | 0.0201 | 0.0386 | 0.0574 | 0.0858 | 0.1142 | 5% |
| Ga–Cu | 2.908 | 1 | 0.0075 | 0.0199 | 0.0381 | 0.0567 | 0.0848 | 0.1129 | −9% |
| Ga–Cu | 2.920 | 1 | 0.0054 | 0.0118 | 0.0220 | 0.0325 | 0.0485 | 0.0645 | 9% |
| Ga–Cu | 3.020 | 1 | 0.0096 | 0.0297 | 0.0577 | 0.0861 | 0.1288 | 0.1716 | −24% |
| Ga–Cu | 3.022 | 1 | 0.0063 | 0.0151 | 0.0285 | 0.0423 | 0.0631 | 0.0840 | −1% |
| Ga–Cu | 3.074 | 1 | 0.0054 | 0.0119 | 0.0222 | 0.0328 | 0.0488 | 0.0650 | −4% |
| In–Cu | 2.566 | 1 | 0.0023 | 0.0030 | 0.0047 | 0.0067 | 0.0098 | 0.0129 | 74% |
| In–Cu | 2.611 | 1 | 0.0024 | 0.0032 | 0.0052 | 0.0074 | 0.0108 | 0.0143 | 76% |
| In–Cu | 2.696 | 1 | 0.0028 | 0.0039 | 0.0065 | 0.0094 | 0.0138 | 0.0183 | 62% |
| In–Cu | 2.708 | 1 | 0.0029 | 0.0042 | 0.0071 | 0.0102 | 0.0151 | 0.0200 | 70% |
| In–Cu | 2.709 | 1 | 0.0028 | 0.0041 | 0.0068 | 0.0098 | 0.0144 | 0.0190 | 60% |
| In–Cu | 2.741 | 1 | 0.0032 | 0.0051 | 0.0088 | 0.0128 | 0.0189 | 0.0251 | 57% |
| In–Cu | 2.743 | 1 | 0.0031 | 0.0046 | 0.0078 | 0.0113 | 0.0167 | 0.0221 | 61% |
| In–Cu | 2.761 | 1 | 0.0032 | 0.0050 | 0.0087 | 0.0126 | 0.0186 | 0.0247 | 59% |
| In–Cu | 2.765 | 1 | 0.0031 | 0.0050 | 0.0086 | 0.0125 | 0.0185 | 0.0245 | 53% |
| In–Cu | 2.767 | 1 | 0.0034 | 0.0059 | 0.0105 | 0.0153 | 0.0227 | 0.0301 | 54% |
| In–Cu | 2.783 | 1 | 0.0038 | 0.0068 | 0.0122 | 0.0180 | 0.0267 | 0.0355 | 69% |
| In–Cu | 2.790 | 1 | 0.0030 | 0.0045 | 0.0076 | 0.0110 | 0.0162 | 0.0214 | 61% |
| In–Cu | 2.794 | 1 | 0.0034 | 0.0055 | 0.0096 | 0.0139 | 0.0206 | 0.0274 | 57% |
| In–Cu | 2.809 | 1 | 0.0037 | 0.0066 | 0.0118 | 0.0173 | 0.0257 | 0.0341 | 45% |
| In–Cu | 2.842 | 1 | 0.0043 | 0.0094 | 0.0174 | 0.0258 | 0.0384 | 0.0510 | 46% |
| In–Cu | 2.850 | 1 | 0.0037 | 0.0063 | 0.0113 | 0.0165 | 0.0245 | 0.0326 | 44% |
| In–Cu | 2.877 | 1 | 0.0036 | 0.0063 | 0.0112 | 0.0164 | 0.0244 | 0.0324 | 35% |
| In–Cu | 2.945 | 1 | 0.0035 | 0.0059 | 0.0104 | 0.0151 | 0.0225 | 0.0298 | 40% |
| In–Cu | 2.964 | 1 | 0.0041 | 0.0081 | 0.0149 | 0.0220 | 0.0327 | 0.0435 | 25% |
| In–Cu | 2.991 | 1 | 0.0049 | 0.0116 | 0.0218 | 0.0323 | 0.0482 | 0.0642 | 24% |
| In–Cu | 3.015 | 1 | 0.0040 | 0.0083 | 0.0152 | 0.0225 | 0.0334 | 0.0445 | 17% |
| In–Cu | 3.033 | 1 | 0.0057 | 0.0140 | 0.0266 | 0.0395 | 0.0590 | 0.0786 | 39% |
| In–Cu | 3.050 | 1 | 0.0053 | 0.0130 | 0.0246 | 0.0365 | 0.0545 | 0.0725 | 14% |
| In–Cu | 3.061 | 1 | 0.0053 | 0.0127 | 0.0240 | 0.0356 | 0.0531 | 0.0707 | 28% |
| In–Cu | 3.212 | 1 | 0.0062 | 0.0169 | 0.0325 | 0.0483 | 0.0722 | 0.0962 | 2% |
| In–Cu | 3.273 | 1 | 0.0095 | 0.0327 | 0.0641 | 0.0957 | 0.1433 | 0.1909 | −24% |
| Ga–Ga | 2.685 | 1 | 0.0033 | 0.0049 | 0.0082 | 0.0119 | 0.0175 | 0.0232 | 66% |
| Ga–Ga | 2.704 | 1 | 0.0033 | 0.0051 | 0.0087 | 0.0126 | 0.0186 | 0.0246 | 61% |
| Ga–Ga | 2.718 | 1 | 0.0035 | 0.0057 | 0.0099 | 0.0143 | 0.0212 | 0.0281 | 64% |
| Ga–Ga | 2.817 | 1 | 0.0043 | 0.0084 | 0.0153 | 0.0224 | 0.0333 | 0.0443 | 35% |
| Ga–Ga | 2.831 | 1 | 0.0038 | 0.0061 | 0.0107 | 0.0156 | 0.0230 | 0.0305 | 51% |
| Ga–Ga | 2.859 | 1 | 0.0042 | 0.0076 | 0.0136 | 0.0199 | 0.0296 | 0.0393 | 47% |
| Ga–Ga | 2.868 | 1 | 0.0044 | 0.0081 | 0.0145 | 0.0213 | 0.0317 | 0.0421 | 41% |
| Ga–Ga | 3.062 | 1 | 0.0047 | 0.0096 | 0.0177 | 0.0261 | 0.0388 | 0.0516 | 33% |
| Ga–Ga | 3.076 | 1 | 0.0067 | 0.0171 | 0.0325 | 0.0482 | 0.0720 | 0.0959 | 42% |
| In–Ga | 2.754 | 1 | 0.0026 | 0.0038 | 0.0063 | 0.0091 | 0.0134 | 0.0177 | 74% |
| In–Ga | 2.793 | 1 | 0.0028 | 0.0041 | 0.0069 | 0.0099 | 0.0146 | 0.0193 | 70% |
| In–Ga | 2.799 | 1 | 0.0028 | 0.0038 | 0.0064 | 0.0093 | 0.0136 | 0.0181 | 67% |
| In–Ga | 2.815 | 1 | 0.0027 | 0.0038 | 0.0064 | 0.0092 | 0.0135 | 0.0179 | 77% |
| In–Ga | 2.865 | 1 | 0.0031 | 0.0048 | 0.0082 | 0.0120 | 0.0177 | 0.0235 | 64% |
| In–Ga | 2.891 | 1 | 0.0032 | 0.0058 | 0.0103 | 0.0151 | 0.0224 | 0.0297 | 60% |
| In–Ga | 2.897 | 1 | 0.0032 | 0.0049 | 0.0086 | 0.0125 | 0.0185 | 0.0246 | 58% |
| In–Ga | 2.898 | 1 | 0.0036 | 0.0061 | 0.0109 | 0.0160 | 0.0237 | 0.0315 | 71% |
| In–Ga | 2.924 | 1 | 0.0034 | 0.0060 | 0.0107 | 0.0156 | 0.0232 | 0.0308 | 49% |
| In–Ga | 2.948 | 1 | 0.0039 | 0.0068 | 0.0123 | 0.0181 | 0.0269 | 0.0357 | 54% |
| In–Ga | 2.995 | 1 | 0.0039 | 0.0078 | 0.0143 | 0.0211 | 0.0315 | 0.0418 | 35% |
| In–Ga | 3.021 | 1 | 0.0038 | 0.0071 | 0.0128 | 0.0188 | 0.0280 | 0.0372 | 49% |
| In–Ga | 3.058 | 1 | 0.0039 | 0.0072 | 0.0132 | 0.0194 | 0.0288 | 0.0383 | 48% |
| In–Ga | 3.096 | 1 | 0.0045 | 0.0091 | 0.0168 | 0.0248 | 0.0369 | 0.0491 | 48% |
| In–Ga | 3.130 | 1 | 0.0037 | 0.0070 | 0.0126 | 0.0185 | 0.0276 | 0.0366 | 42% |
| In–Ga | 3.157 | 1 | 0.0050 | 0.0117 | 0.0221 | 0.0327 | 0.0488 | 0.0650 | 48% |
| In–Ga | 3.169 | 1 | 0.0043 | 0.0092 | 0.0171 | 0.0252 | 0.0376 | 0.0500 | 24% |
| In–Ga | 3.174 | 1 | 0.0058 | 0.0149 | 0.0284 | 0.0423 | 0.0632 | 0.0841 | 44% |
| In–Ga | 3.231 | 1 | 0.0051 | 0.0123 | 0.0232 | 0.0344 | 0.0513 | 0.0683 | 16% |
| In–Ga | 3.245 | 1 | 0.0057 | 0.0143 | 0.0273 | 0.0405 | 0.0605 | 0.0806 | 53% |
| In–Ga | 3.269 | 1 | 0.0049 | 0.0110 | 0.0206 | 0.0305 | 0.0455 | 0.0605 | 20% |
| In–Ga | 3.304 | 1 | 0.0052 | 0.0124 | 0.0235 | 0.0348 | 0.0520 | 0.0692 | 43% |
| In–Ga | 3.382 | 1 | 0.0060 | 0.0159 | 0.0306 | 0.0454 | 0.0679 | 0.0904 | 7% |
| In–Ga | 3.438 | 1 | 0.0042 | 0.0095 | 0.0177 | 0.0262 | 0.0391 | 0.0520 | 15% |
| In–Ga | 3.602 | 1 | 0.0060 | 0.0163 | 0.0314 | 0.0467 | 0.0697 | 0.0928 | 14% |
| In–Ga | 3.698 | 1 | 0.0059 | 0.0161 | 0.0309 | 0.0459 | 0.0686 | 0.0914 | 11% |
| In–In | 2.934 | 1 | 0.0024 | 0.0038 | 0.0066 | 0.0096 | 0.0143 | 0.0189 | 65% |
| In–In | 2.951 | 1 | 0.0023 | 0.0036 | 0.0063 | 0.0091 | 0.0135 | 0.0179 | 61% |
| In–In | 2.958 | 1 | 0.0025 | 0.0040 | 0.0071 | 0.0103 | 0.0153 | 0.0203 | 69% |
| In–In | 2.965 | 1 | 0.0025 | 0.0040 | 0.0070 | 0.0101 | 0.0150 | 0.0199 | 70% |
| In–In | 2.999 | 1 | 0.0027 | 0.0048 | 0.0087 | 0.0127 | 0.0189 | 0.0251 | 63% |
| In–In | 3.003 | 1 | 0.0026 | 0.0042 | 0.0075 | 0.0109 | 0.0161 | 0.0214 | 55% |
| In–In | 3.064 | 1 | 0.0027 | 0.0047 | 0.0085 | 0.0124 | 0.0184 | 0.0245 | 52% |
| In–In | 3.088 | 1 | 0.0033 | 0.0069 | 0.0128 | 0.0189 | 0.0281 | 0.0374 | 58% |
| In–In | 3.108 | 1 | 0.0034 | 0.0067 | 0.0125 | 0.0184 | 0.0275 | 0.0365 | 58% |
| In–In | 3.162 | 1 | 0.0031 | 0.0058 | 0.0107 | 0.0157 | 0.0233 | 0.0310 | 46% |
| In–In | 3.186 | 1 | 0.0033 | 0.0066 | 0.0121 | 0.0179 | 0.0267 | 0.0354 | 39% |

Where a shell is narrow, a measurement sees its thermal σ² and the static variance of its lengths added together. By kind, and split at any gap of over 0.2 Å, these are:

| Pair | Contacts in the primitive cell | Mean length (Å) | Static variance (Å²) | Thermal σ² at 20 K (Å²) | At 300 K | Range of lengths (Å) | Range of σ² at 300 K |
| --- | --- | --- | --- | --- | --- | --- | --- |
| Li–Li | 2 | 2.626 | 0.0020 | 0.0121 | 0.0181 | 2.581 to 2.671 | 0.0170 to 0.0192 |
| Li–C | 38 | 2.321 | 0.0266 | 0.0116 | 0.0214 | 2.111 to 2.784 | 0.0102 to 0.0533 |
| Na–Li | 23 | 3.096 | 0.0508 | 0.0118 | 0.0272 | 2.777 to 3.587 | 0.0199 to 0.0442 |
| Li–Cu | 1 | 2.545 | 0.0000 | 0.0081 | 0.0149 | 2.545 to 2.545 | 0.0149 to 0.0149 |
| Li–Ga from 2.94 Å | 3 | 2.988 | 0.0028 | 0.0122 | 0.0349 | 2.945 to 3.062 | 0.0326 to 0.0376 |
| Li–Ga from 3.27 Å | 1 | 3.274 | 0.0000 | 0.0133 | 0.0489 | 3.274 to 3.274 | 0.0489 to 0.0489 |
| Li–Ga from 3.48 Å | 1 | 3.476 | 0.0000 | 0.0147 | 0.0801 | 3.476 to 3.476 | 0.0801 to 0.0801 |
| Li–In | 7 | 2.957 | 0.0044 | 0.0100 | 0.0231 | 2.821 to 3.047 | 0.0158 to 0.0292 |
| C–C | 6 | 1.259 | 0.0000 | 0.0015 | 0.0015 | 1.256 to 1.260 | 0.0015 to 0.0015 |
| Na–C | 35 | 2.762 | 0.0170 | 0.0111 | 0.0330 | 2.549 to 3.148 | 0.0166 to 0.0703 |
| Na–Cu | 2 | 2.993 | 0.0092 | 0.0065 | 0.0220 | 2.897 to 3.089 | 0.0198 to 0.0241 |
| Na–Ga | 7 | 3.413 | 0.0492 | 0.0082 | 0.0368 | 3.122 to 3.699 | 0.0209 to 0.0533 |
| Na–In | 25 | 3.460 | 0.0728 | 0.0077 | 0.0339 | 3.106 to 4.061 | 0.0153 to 0.0502 |
| Cu–Cu | 25 | 2.562 | 0.0063 | 0.0034 | 0.0118 | 2.421 to 2.763 | 0.0062 to 0.0252 |
| Ga–Cu | 49 | 2.628 | 0.0307 | 0.0041 | 0.0203 | 2.367 to 3.074 | 0.0051 to 0.0861 |
| In–Cu | 26 | 2.860 | 0.0290 | 0.0040 | 0.0221 | 2.566 to 3.273 | 0.0067 to 0.0957 |
| Ga–Ga | 9 | 2.847 | 0.0182 | 0.0042 | 0.0214 | 2.685 to 3.076 | 0.0119 to 0.0482 |
| In–Ga | 26 | 3.098 | 0.0602 | 0.0042 | 0.0244 | 2.754 to 3.698 | 0.0091 to 0.0467 |
| In–In | 11 | 3.038 | 0.0071 | 0.0028 | 0.0133 | 2.934 to 3.186 | 0.0091 to 0.0189 |

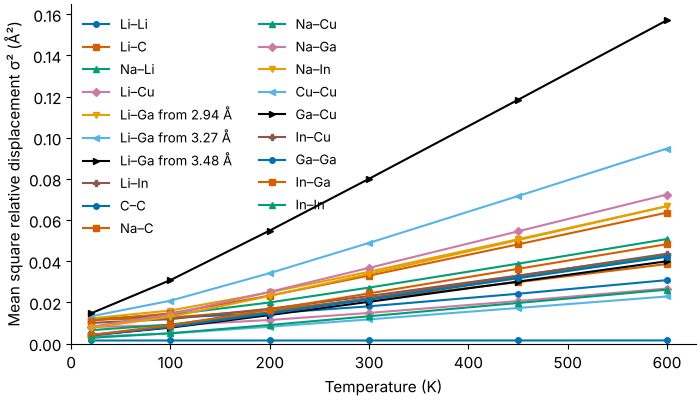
The mean σ² of each kind of near contact in F1-15. A stiff bond has a small value that rises slowly.

#### Pair distribution

Every pair within 13.5 Å adds a Gaussian of variance σ² at its distance. With ρᵢⱼ(r) the pairs of two elements per Å and per atom, each counted from both of its atoms, ρ the atoms per Å³ and w an element's weight, G(r) = Σ wᵢ·wⱼ·ρᵢⱼ(r)/(⟨w⟩²·r) − 4πr·ρ. Here ρ = 1/16.907. For X-rays w is taken as the atomic number, and for neutrons it is the natural element's scattering length in pymatgen's table. That length is negative for Li, whose pairs with the other elements give negative peaks. At 300 K, in 1/Å²:

| r (Å) | X-rays | neutrons |
| --- | --- | --- |
| 1.20 | −0.85 | 0.15 |
| 1.30 | −0.89 | 0.72 |
| 1.40 | −1.04 | −1.04 |
| 1.50 | −1.11 | −1.11 |
| 1.60 | −1.19 | −1.19 |
| 1.70 | −1.26 | −1.26 |
| 1.80 | −1.34 | −1.34 |
| 1.90 | −1.41 | −1.45 |
| 2.00 | −1.47 | −1.67 |
| 2.10 | −1.52 | −2.03 |
| 2.20 | −1.50 | −2.20 |
| 2.30 | −0.77 | −1.17 |
| 2.40 | 1.56 | 2.05 |
| 2.50 | 3.67 | 4.79 |
| 2.60 | 4.04 | 4.75 |
| 2.70 | 3.87 | 3.43 |
| 2.80 | 3.91 | 2.19 |
| 2.90 | 3.85 | 1.11 |
| 3.00 | 3.32 | 0.29 |
| 3.10 | 2.15 | −0.30 |
| 3.20 | 0.98 | −0.69 |
| 3.30 | 0.04 | −0.83 |
| 3.40 | −0.65 | −0.71 |
| 3.50 | −1.10 | −0.60 |
| 3.60 | −1.40 | −0.65 |
| 3.70 | −1.55 | −0.76 |
| 3.80 | −1.51 | −0.76 |
| 3.90 | −1.24 | −0.50 |
| 4.00 | −0.75 | 0.04 |
| 4.10 | −0.12 | 0.67 |
| 4.20 | 0.51 | 1.11 |
| 4.30 | 1.03 | 1.19 |
| 4.40 | 1.49 | 0.99 |
| 4.50 | 2.01 | 0.84 |
| 4.60 | 2.51 | 0.91 |
| 4.70 | 2.72 | 1.09 |
| 4.80 | 2.66 | 1.39 |
| 4.90 | 2.56 | 1.73 |
| 5.00 | 2.34 | 1.71 |
| 5.10 | 1.82 | 1.14 |
| 5.20 | 1.22 | 0.38 |
| 5.30 | 0.77 | −0.26 |
| 5.40 | 0.43 | −0.78 |
| 5.50 | 0.05 | −1.24 |
| 5.60 | −0.43 | −1.61 |
| 5.70 | −0.88 | −1.85 |
| 5.80 | −1.17 | −1.92 |
| 5.90 | −1.25 | −1.79 |
| 6.00 | −1.08 | −1.39 |
| 6.10 | −0.51 | −0.64 |
| 6.20 | 0.43 | 0.41 |
| 6.30 | 1.31 | 1.35 |
| 6.40 | 1.63 | 1.67 |
| 6.50 | 1.51 | 1.40 |
| 6.60 | 1.39 | 0.96 |
| 6.70 | 1.43 | 0.59 |
| 6.80 | 1.50 | 0.32 |
| 6.90 | 1.50 | 0.18 |
| 7.00 | 1.46 | 0.20 |
| 7.10 | 1.34 | 0.30 |
| 7.20 | 1.09 | 0.32 |
| 7.30 | 0.69 | 0.14 |
| 7.40 | 0.26 | −0.14 |
| 7.50 | −0.15 | −0.36 |
| 7.60 | −0.49 | −0.45 |
| 7.70 | −0.69 | −0.47 |
| 7.80 | −0.72 | −0.55 |
| 7.90 | −0.65 | −0.71 |
| 8.00 | −0.51 | −0.82 |

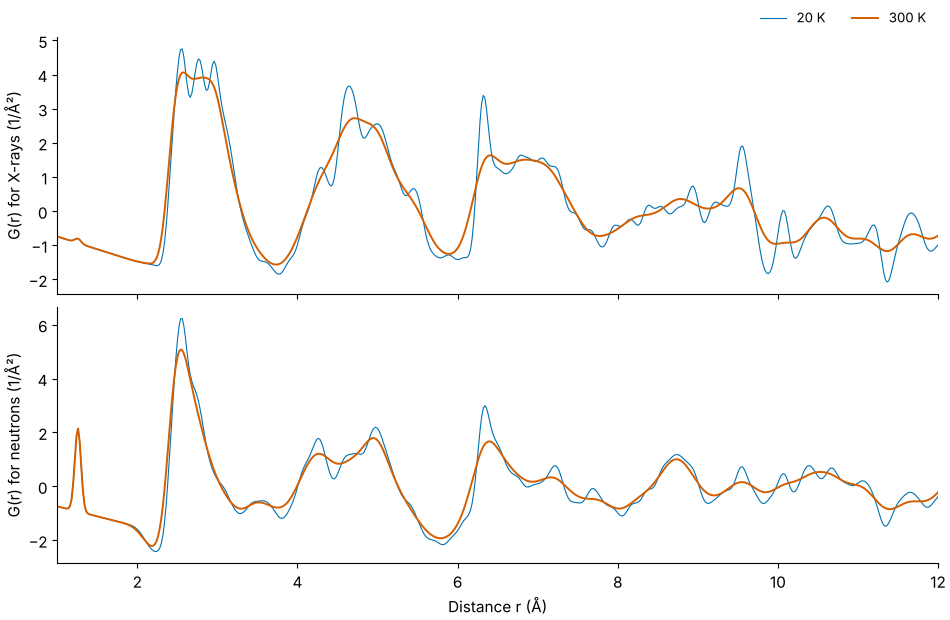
The reduced pair distribution function of F1-15 at 20 and 300 K, weighted for X-rays and for neutrons. The peaks' widths come from harmonic vibration alone, with no instrument's blur.

#### Kinetic energies and isotopes

An atom's kinetic energy K is half of its share of every mode's energy, and its mean force constant is its mass times its mean square angular frequency. K exceeds the classical 3kT/2 by an amount that, when hot, goes as the force constant over the mass, so among one element's sites the stiffest draws the heavy isotopes most. Modes too soft to count elsewhere are given their classical energy here. For a nominal isotope one unit heavier than the element's mean mass m, whether or not it has one, ln β = (K/kT − 3/2)/(m + 1), to first order in the mass. For the first site below at 300 K that is (49.161/25.852 − 1.5)/(6.94 + 1) = 50.58×10⁻³. Between two phases at equilibrium the difference of their 1000 ln β is the vibrational part of the fractionation, per thousand. In the heaviest elements the nucleus's size matters more.

| Element | Atoms | Nearest neighbour (Å) | K at 20 K (meV) | K at 300 K | K at 600 K | Force constant (N/m) | 1000 ln β at 300 K | At 600 K |
| --- | --- | --- | --- | --- | --- | --- | --- | --- |
| Li | 1 | 2.156 | 34.713 | 49.161 | 82.994 | 61 | 50.58 | 13.25 |
| Li | 1 | 2.150 | 27.741 | 46.032 | 81.329 | 42 | 35.34 | 9.19 |
| Li | 1 | 2.173 | 28.878 | 46.332 | 81.481 | 44 | 36.80 | 9.56 |
| Li | 1 | 2.162 | 34.814 | 49.308 | 83.080 | 62 | 51.30 | 13.46 |
| Li | 1 | 2.240 | 30.206 | 46.784 | 81.708 | 46 | 39.00 | 10.11 |
| Li | 1 | 2.166 | 34.744 | 49.203 | 83.019 | 61 | 50.79 | 13.31 |
| Li | 1 | 2.111 | 27.227 | 45.644 | 81.124 | 40 | 33.45 | 8.69 |
| Li | 1 | 2.213 | 30.403 | 46.980 | 81.819 | 48 | 39.96 | 10.39 |
| Li | 1 | 2.149 | 30.739 | 47.365 | 82.045 | 50 | 41.83 | 10.93 |
| C | 1 | 1.258 | 46.314 | 64.882 | 96.160 | 450 | 77.61 | 27.65 |
| C | 1 | 1.258 | 46.731 | 65.000 | 96.217 | 451 | 77.96 | 27.74 |
| C | 1 | 1.260 | 46.163 | 64.608 | 95.947 | 444 | 76.79 | 27.34 |
| C | 1 | 1.260 | 47.162 | 65.027 | 96.150 | 448 | 78.04 | 27.64 |
| C | 1 | 1.260 | 47.487 | 65.115 | 96.206 | 449 | 78.30 | 27.72 |
| C | 1 | 1.260 | 47.315 | 64.982 | 96.138 | 448 | 77.91 | 27.62 |
| C | 1 | 1.256 | 50.352 | 66.525 | 97.079 | 470 | 82.49 | 29.02 |
| C | 1 | 1.256 | 49.064 | 66.075 | 96.886 | 467 | 81.15 | 28.73 |
| C | 1 | 1.259 | 48.104 | 65.330 | 96.350 | 453 | 78.94 | 27.94 |
| C | 1 | 1.259 | 48.062 | 65.336 | 96.346 | 452 | 78.96 | 27.93 |
| C | 1 | 1.259 | 48.595 | 65.623 | 96.534 | 457 | 79.81 | 28.21 |
| C | 1 | 1.259 | 48.911 | 65.761 | 96.601 | 458 | 80.22 | 28.31 |
| Na | 1 | 2.690 | 11.890 | 40.085 | 78.214 | 24 | 2.11 | 0.53 |
| Na | 1 | 2.655 | 12.409 | 40.372 | 78.364 | 30 | 2.57 | 0.65 |
| Na | 1 | 2.610 | 13.559 | 40.541 | 78.448 | 33 | 2.84 | 0.72 |
| Na | 1 | 2.733 | 12.769 | 40.347 | 78.351 | 29 | 2.53 | 0.64 |
| Na | 1 | 2.705 | 11.498 | 39.991 | 78.166 | 22 | 1.96 | 0.49 |
| Na | 1 | 2.660 | 12.816 | 40.438 | 78.398 | 31 | 2.68 | 0.68 |
| Na | 1 | 2.592 | 14.294 | 40.756 | 78.558 | 37 | 3.19 | 0.81 |
| Na | 1 | 2.549 | 14.756 | 40.864 | 78.613 | 39 | 3.36 | 0.85 |
| Na | 1 | 2.720 | 11.195 | 39.924 | 78.133 | 21 | 1.85 | 0.47 |
| Cu | 1 | 2.452 | 12.874 | 40.444 | 78.398 | 85 | 1.00 | 0.25 |
| Cu | 1 | 2.470 | 14.072 | 40.715 | 78.535 | 99 | 1.16 | 0.29 |
| Cu | 1 | 2.515 | 13.575 | 40.530 | 78.440 | 89 | 1.05 | 0.26 |
| Cu | 1 | 2.482 | 12.720 | 40.353 | 78.351 | 80 | 0.94 | 0.24 |
| Cu | 1 | 2.408 | 13.248 | 40.651 | 78.505 | 96 | 1.12 | 0.28 |
| Cu | 1 | 2.438 | 14.798 | 40.897 | 78.628 | 108 | 1.27 | 0.32 |
| Cu | 1 | 2.367 | 13.815 | 40.737 | 78.548 | 100 | 1.17 | 0.30 |
| Cu | 1 | 2.508 | 12.477 | 40.240 | 78.293 | 74 | 0.88 | 0.22 |
| Cu | 1 | 2.390 | 13.798 | 40.782 | 78.572 | 103 | 1.20 | 0.30 |
| Cu | 1 | 2.421 | 14.934 | 40.952 | 78.656 | 111 | 1.30 | 0.33 |
| Cu | 1 | 2.476 | 11.445 | 40.134 | 78.240 | 69 | 0.81 | 0.20 |
| Cu | 1 | 2.415 | 13.794 | 40.631 | 78.492 | 95 | 1.11 | 0.28 |
| Ga | 1 | 2.476 | 10.690 | 39.998 | 78.171 | 68 | 0.67 | 0.17 |
| Ga | 1 | 2.541 | 10.552 | 39.876 | 78.109 | 61 | 0.60 | 0.15 |
| Ga | 1 | 2.451 | 11.727 | 40.181 | 78.264 | 78 | 0.77 | 0.19 |
| Ga | 1 | 2.452 | 14.528 | 40.824 | 78.590 | 115 | 1.12 | 0.28 |
| Ga | 1 | 2.390 | 13.183 | 40.697 | 78.529 | 108 | 1.05 | 0.27 |
| Ga | 1 | 2.522 | 11.849 | 40.144 | 78.244 | 76 | 0.75 | 0.19 |
| Ga | 1 | 2.553 | 11.315 | 40.025 | 78.184 | 70 | 0.68 | 0.17 |
| Ga | 1 | 2.367 | 11.489 | 40.267 | 78.310 | 84 | 0.81 | 0.21 |
| Ga | 1 | 2.422 | 13.801 | 40.672 | 78.514 | 106 | 1.04 | 0.26 |
| In | 1 | 2.566 | 8.402 | 39.565 | 77.952 | 72 | 0.26 | 0.07 |
| In | 1 | 2.708 | 9.400 | 39.663 | 78.001 | 81 | 0.30 | 0.07 |
| In | 1 | 2.696 | 9.125 | 39.619 | 77.980 | 77 | 0.28 | 0.07 |
| In | 1 | 2.793 | 7.639 | 39.376 | 77.856 | 55 | 0.20 | 0.05 |
| In | 1 | 2.754 | 8.062 | 39.468 | 77.903 | 63 | 0.23 | 0.06 |
| In | 1 | 2.611 | 8.973 | 39.578 | 77.958 | 73 | 0.27 | 0.07 |
| In | 1 | 2.767 | 9.167 | 39.602 | 77.970 | 76 | 0.28 | 0.07 |
| In | 1 | 2.934 | 8.235 | 39.476 | 77.907 | 64 | 0.23 | 0.06 |
| In | 1 | 2.743 | 9.044 | 39.605 | 77.972 | 76 | 0.28 | 0.07 |

### Limits

As a test, six supercells were drawn from the harmonic phonons' own distribution of displacements, with zero-point motion. This is the rms force that the harmonic constants miss in them, as a share of the whole, at the first of 100, 300 and 600 K where it passes 40%. The test's supercell is smaller than the phonons', and has harmonic constants of its own. A large share need not shift an element's mean frequency much.

| T (K) | All atoms of F1-15 | Li | C | Na | Cu | Ga | In |
| --- | --- | --- | --- | --- | --- | --- | --- |
| 300 | 59% | 34% | 62% | 43% | 44% | 44% | 36% |

The motion is harmonic, so the peaks are symmetric. These values have no error bar of their own. In F1-15 59% of the rms force at 300 K isn't harmonic, so its values at that temperature and above are rough. No separate long-range electric term is added to the phonons, so the splitting of longitudinal from transverse optical modes is missing at Γ and rough near it. The Na–Li shell has no clear end, as the next distance after 3.587 Å is 3.788 Å. The Na–C shell has no clear end, as the next distance after 3.148 Å is 3.330 Å. The Ga–Cu shell has no clear end, as the next distance after 3.074 Å is 3.191 Å. The In–Ga shell has no clear end, as the next distance after 3.698 Å is 3.864 Å. Neutrons are strongly absorbed by natural In, and that absorption is left out.

## Optical properties of Na3Li3In3Ga3Cu4C4 in polymorph F1-15

It is one ordered structure, in space group P1.

#### Set-up

The cell has 60 atoms, and these vectors in Å, which fix the axes x, y and z and all fractional coordinates: a₁ = (6.2887, -0.0062, -0.0072); a₂ = (-2.3043, 9.2184, 0.0160); a₃ = (-2.0314, -1.0176, 17.3154). The ground state is that of r²SCAN+rVV10 in VASP, at 600 eV on a 6×4×2 mesh, with 504 valence electrons.

```
       N       E                     dE             d eps       ncg     rms          rms(c)
DAV:   1    -0.613212388653E+03   -0.61321E+03   -0.13671E+01 28792   0.303E+01    0.134E+01
DAV:   2    -0.612936819185E+03    0.27557E+00   -0.12799E+01 29008   0.379E+01    0.991E+00
DAV:   3    -0.612150705887E+03    0.78611E+00   -0.31676E+00 29248   0.239E+01    0.257E+00
DAV:   4    -0.612165637597E+03   -0.14932E-01   -0.61265E-01 31464   0.718E+00    0.205E+00
DAV:   5    -0.612184091919E+03   -0.18454E-01   -0.20443E-01 33224   0.317E+00    0.132E+00
DAV:   6    -0.612184829670E+03   -0.73775E-03   -0.58030E-02 29232   0.342E+00    0.806E-01
DAV:   7    -0.612185519228E+03   -0.68956E-03   -0.18408E-02 32808   0.158E+00    0.460E-01
DAV:   8    -0.612185262946E+03    0.25628E-03   -0.89034E-03 29472   0.101E+00    0.271E-01
DAV:   9    -0.612185392379E+03   -0.12943E-03   -0.40293E-03 32856   0.463E-01    0.214E-01
DAV:  10    -0.612185328209E+03    0.64170E-04   -0.11912E-03 29392   0.337E-01    0.849E-02
DAV:  11    -0.612185283833E+03    0.44376E-04   -0.35553E-04 27200   0.151E-01    0.789E-02
DAV:  12    -0.612185229732E+03    0.54101E-04   -0.68684E-05 16440   0.112E-01    0.552E-02
DAV:  13    -0.612185185997E+03    0.43735E-04   -0.32685E-05 13064   0.857E-02    0.302E-02
DAV:  14    -0.612185181238E+03    0.47590E-05   -0.18070E-05 12224   0.767E-02
   1 F= -.61218518E+03 E0= -.61217031E+03  d E =-.297424E-01
```

Its density was then held while many empty bands were found on other meshes. ε₂ is the sum of the squared dipoles of all the vertical transitions at each energy, broadened by Gaussians of 0.2 eV, and ε₁ follows from it by the Kramers–Kronig relation. This treats electrons and holes as independent, so it has no excitons, no local fields and no transitions that need a phonon. These are the optical run's main settings.

```
ENCUT = 600
NBANDS = 533
ISMEAR = 0
SIGMA = 0.2
METAGGA = R2SCAN
LUSE_VDW = True
BPARAM = 11.95
CPARAM = 0.0093
ICHARG = 11
LOPTICS = True
OMEGAMAX = 120
NEDOS = 12001
CSHIFT = 0.01
```

#### Convergence

Bands cross the Fermi level, so there is no gap, and the free electrons screen light with a plasma energy ωp, which their velocities at the Fermi level set. The run has no spin. Magnetic order or a larger cell, which it doesn't allow, could open a gap. A run is complete up to its top band's lowest level, measured from the Fermi level, and VASP rounds the number of bands up to suit its processors.

On the 2×2×2 mesh VASP gives this tensor of ωp², in eV²:

```
 plasma frequency squared (from intraband transitions)
       0.000      -0.000      -0.000
      -0.000       0.000      -0.000
      -0.000      -0.000       0.000
```

On the 3×2×2 mesh VASP gives this tensor of ωp², in eV²:

```
 plasma frequency squared (from intraband transitions)
       2.985      -0.539       0.001
      -0.539       3.387       0.006
       0.001       0.006       0.002
```

On the 4×2×2 mesh VASP gives this tensor of ωp², in eV²:

```
 plasma frequency squared (from intraband transitions)
      10.876      -4.284      -0.018
      -4.284       4.651       0.012
      -0.018       0.012       0.001
```

| Mesh | Distinct points | Bands | Complete to (eV) | ωp² along x (eV²) | Along y | Along z |
| --- | --- | --- | --- | --- | --- | --- |
| 2×2×2 | 8 | 544 | 21.94 | 0.00 | 0.00 | 0.00 |
| 3×2×2 | 8 | 544 | 22.04 | 2.98 | 3.39 | 0.00 |
| 4×2×2 | 12 | 544 | 22.05 | 10.88 | 4.65 | 0.00 |

A metal's sums are rough, so the meshes are averaged. Symmetry cancels the velocity at every point of the 2×2×2 mesh, so its ωp² is left out of the mean, and it takes the others'. The free electrons add −ωp² / (ω (ω + iγ)) to the tensor, with an assumed damping γ of 0.1 eV. VASP's mean ωp² is 3.650 eV², whose root is 1.91 eV. That is rough, and its filling is smeared by 0.2 eV. The calculation of the carriers, which interpolates the bands to a far denser mesh, gave principal plasma energies of 0.060, 2.134 and 2.518 eV. Those are used from here on, along their own axes: 0.060 eV along (0.00, 0.00, 1.00), 2.134 eV along (0.60, 0.80, 0.00) and 2.518 eV along (0.80, -0.60, 0.00).

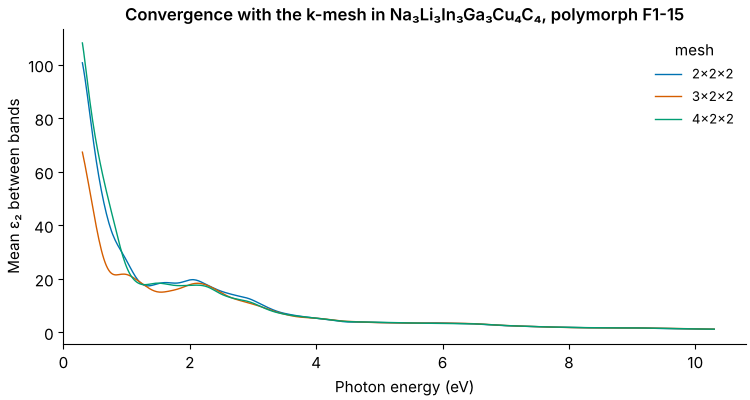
The mean ε₂ of transitions between bands on each k-mesh, as calculated, with no shift and no further smoothing.

#### The spectrum

 These are rows of VASP's imaginary part, every 0.1 eV and then every 0.5, on the 4×2×2 mesh, which has only the transitions between bands.

```
  frequency dependent IMAGINARY DIELECTRIC FUNCTION (independent particle, no local field effects) density-density
     E(ev)      X         Y         Z
    0.100000  143.895738   81.382183    0.223382
    0.200000  204.456676  129.122573    0.520436
    0.300000  191.866455  131.767468    0.907774
    0.400000  157.010590  111.048058    1.291928
    0.500000  126.099936   92.979049    1.484866
    0.600000  100.968151   81.050848    1.493084
    0.700000   80.512316   70.117193    1.671402
    0.800000   64.186647   57.022680    2.348308
    0.900000   50.227718   41.765235    3.443571
    1.000000   39.349591   29.381739    4.541537
    1.100000   32.168103   22.910340    5.436970
    1.200000   27.569570   20.736781    6.472340
    1.300000   24.873009   20.482002    8.198631
    1.400000   23.308552   20.305580   10.987880
    1.500000   21.193647   19.340709   14.740717
    1.600000   17.790811   17.876442   18.886689
    1.700000   14.141744   16.371380   22.782378
    1.800000   11.491249   15.061551   25.978165
    1.900000   10.102152   14.031595   28.367264
    2.000000    9.569166   13.127300   30.113297
    2.100000    9.526121   12.135618   31.368859
    2.200000    9.710989   11.093669   31.753090
    2.300000    9.787576   10.257047   30.425667
    2.400000    9.511721    9.746326   27.504749
    2.500000    9.009298    9.419366   24.497949
    2.600000    8.640479    9.058528   22.405175
    2.700000    8.578368    8.630524   20.910759
    2.800000    8.700251    8.344668   19.585036
    2.900000    8.655188    8.189685   18.319650
    3.000000    8.204641    7.837936   16.864362
    3.100000    7.593400    7.218280   14.998981
    3.200000    7.063473    6.571365   13.021394
    3.300000    6.488865    6.061509   11.446095
    3.400000    5.902171    5.696308   10.375511
    3.500000    5.560244    5.391309    9.515225
    3.600000    5.438486    5.095944    8.718013
    3.700000    5.284053    4.889637    8.110168
    3.800000    5.049031    4.820563    7.660307
    3.900000    4.859360    4.783342    7.162955
    4.000000    4.720602    4.667966    6.634078
    4.100000    4.546011    4.461769    6.229051
    4.200000    4.300868    4.195414    5.922963
    4.300000    4.024369    3.922255    5.588509
    4.400000    3.795126    3.705193    5.228813
    4.500000    3.658300    3.567688    4.967444
    4.600000    3.607671    3.497956    4.848400
    4.700000    3.633765    3.484339    4.748728
    4.800000    3.704991    3.498343    4.554196
    4.900000    3.759708    3.494566    4.320699
    5.000000    3.777696    3.469327    4.139512
    5.100000    3.780406    3.457186    3.985671
    5.200000    3.785226    3.460285    3.806721
    5.300000    3.797127    3.448439    3.618464
    5.400000    3.805092    3.424083    3.460636
    5.500000    3.796038    3.420835    3.338709
    5.600000    3.768760    3.445074    3.234175
    5.700000    3.730224    3.480453    3.144615
    5.800000    3.689272    3.519811    3.081155
    5.900000    3.637712    3.553710    3.045704
    6.000000    3.564786    3.575143    3.029087
    6.100000    3.481350    3.594874    3.012182
    6.200000    3.407492    3.617398    2.989093
    6.300000    3.356669    3.627341    2.974254
    6.400000    3.309879    3.602244    2.962594
    6.500000    3.232138    3.519459    2.927733
    6.600000    3.123886    3.377749    2.849856
    6.700000    3.007922    3.207973    2.728977
    6.800000    2.889698    3.043283    2.591399
    6.900000    2.767141    2.894825    2.467691
    7.000000    2.656016    2.756357    2.367597
    7.100000    2.568952    2.623496    2.284648
    7.200000    2.488483    2.506539    2.209482
    7.300000    2.399695    2.416317    2.141668
    7.400000    2.317589    2.341013    2.081876
    7.500000    2.255897    2.258961    2.013569
    7.600000    2.211387    2.167795    1.928971
    7.700000    2.180598    2.078342    1.854099
    7.800000    2.154510    1.997978    1.815064
    7.900000    2.108437    1.926754    1.805319
    8.000000    2.028848    1.861224    1.803033
    8.100000    1.940807    1.805359    1.799607
    8.200000    1.879147    1.768866    1.798430
    8.300000    1.841334    1.747114    1.797286
    8.400000    1.798196    1.721877    1.785871
    8.500000    1.745042    1.690999    1.763511
    8.600000    1.709315    1.670410    1.736241
    8.700000    1.708227    1.669461    1.707412
    8.800000    1.729078    1.679141    1.692552
    8.900000    1.745926    1.678786    1.704137
    9.000000    1.740278    1.658936    1.719697
    9.100000    1.712480    1.626722    1.700040
    9.200000    1.672344    1.588209    1.637261
    9.300000    1.625768    1.546460    1.567372
    9.400000    1.576338    1.511520    1.524582
    9.500000    1.531298    1.494633    1.503388
    9.600000    1.495087    1.491282    1.476324
    9.700000    1.461705    1.479053    1.427127
    9.800000    1.425782    1.444192    1.363611
    9.900000    1.388488    1.399292    1.302282
   10.000000    1.352911    1.359834    1.249190
   10.100000    1.321528    1.327052    1.202029
   10.200000    1.289509    1.298142    1.160327
   10.300000    1.250080    1.267461    1.128163
   10.500000    1.160236    1.177914    1.088587
   11.000000    0.941690    1.016566    1.008960
   11.500000    0.837004    0.907351    0.922919
   12.000000    0.789236    0.874161    0.828326
   12.500000    0.736274    0.783886    0.751803
   13.000000    0.669186    0.734429    0.672362
   13.500000    0.596021    0.634609    0.606920
   14.000000    0.538717    0.556525    0.552617
   14.500000    0.484451    0.480637    0.523559
   15.000000    0.494813    0.472929    0.515450
   15.500000    0.481505    0.459187    0.532660
   16.000000    0.477591    0.453742    0.529223
   16.500000    0.451021    0.433259    0.492566
   17.000000    0.430979    0.418683    0.472573
   17.500000    0.416996    0.406840    0.457519
   18.000000    0.393562    0.404480    0.442625
   18.500000    0.381898    0.391950    0.426483
   19.000000    0.376298    0.388092    0.414601
   19.500000    0.382525    0.392058    0.398749
   20.000000    0.380682    0.383339    0.392842
   20.500000    0.379874    0.372853    0.363677
   21.000000    0.366212    0.364385    0.354075
   21.500000    0.362853    0.343662    0.342096
```

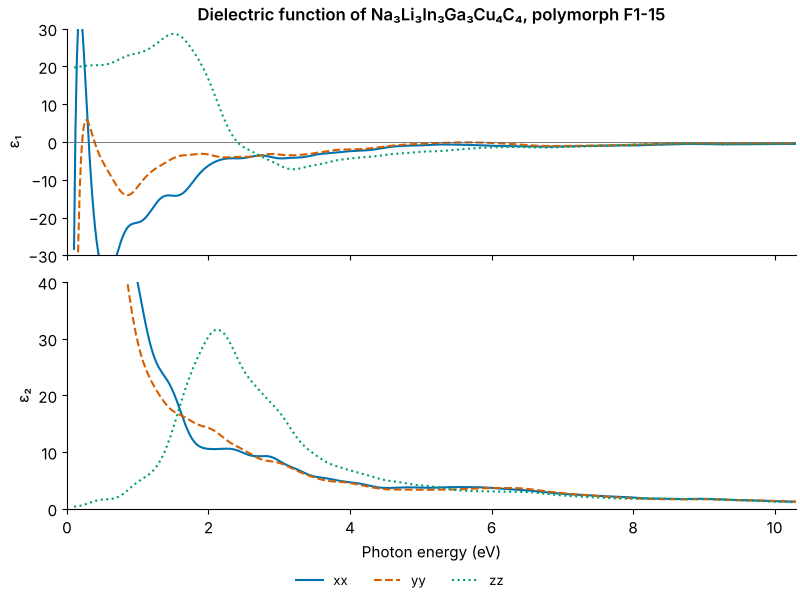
The real (top) and imaginary (bottom) diagonal parts of the dielectric tensor from independent transitions in r²SCAN+rVV10, with the free electrons' term. It is drawn from 0.1 eV, with the scales cut.

The table gives the tensor that results, in the axes above, each value as a mean over 0.02 eV. The complex index is n + ik = √ε, the absorption coefficient is α = 4πk/λ, and the reflectance face on is |(√ε − 1)/(√ε + 1)|². In the table n, k and α are those of the mean of the tensor's diagonal, and R is the mean over its three principal polarisations.

| Energy (eV) | ε₁ xx | ε₁ yy | ε₁ zz | ε₂ xx | ε₂ yy | ε₂ zz | n | k | α (1/µm) | R (%) |
| --- | --- | --- | --- | --- | --- | --- | --- | --- | --- | --- |
| 0.2 | 33.66 | -4.11 | 20.00 | 249.31 | 145.73 | 0.55 | 8.643 | 7.628 | 15.46 | 67.5 |
| 0.3 | 2.52 | 5.26 | 20.22 | 198.39 | 113.20 | 0.96 | 7.548 | 6.902 | 20.99 | 66.2 |
| 0.4 | -23.11 | -0.58 | 20.31 | 152.31 | 92.04 | 1.38 | 6.356 | 6.444 | 26.12 | 65.4 |
| 0.5 | -34.08 | -5.03 | 20.38 | 113.74 | 75.84 | 1.62 | 5.376 | 5.928 | 30.04 | 64.8 |
| 0.6 | -34.99 | -8.35 | 20.74 | 84.25 | 64.02 | 1.69 | 4.638 | 5.389 | 32.77 | 64.2 |
| 0.7 | -30.13 | -11.51 | 21.52 | 64.13 | 54.27 | 1.95 | 4.121 | 4.867 | 34.53 | 63.7 |
| 0.8 | -24.54 | -13.76 | 22.43 | 52.77 | 44.90 | 2.67 | 3.779 | 4.425 | 35.88 | 63.1 |
| 0.9 | -21.90 | -13.81 | 23.10 | 46.09 | 36.10 | 3.72 | 3.517 | 4.071 | 37.14 | 62.5 |
| 1.0 | -21.34 | -11.85 | 23.53 | 39.84 | 29.41 | 4.73 | 3.290 | 3.747 | 37.98 | 61.9 |
| 1.1 | -20.24 | -9.54 | 24.11 | 33.31 | 25.14 | 5.54 | 3.125 | 3.414 | 38.06 | 61.0 |
| 1.2 | -17.83 | -7.77 | 25.14 | 28.04 | 22.34 | 6.50 | 3.066 | 3.091 | 37.60 | 60.1 |
| 1.3 | -15.36 | -6.50 | 26.55 | 24.90 | 20.20 | 8.08 | 3.111 | 2.849 | 37.54 | 59.3 |
| 1.4 | -14.21 | -5.38 | 27.92 | 23.00 | 18.44 | 10.64 | 3.190 | 2.721 | 38.61 | 58.8 |
| 1.5 | -14.24 | -4.31 | 28.62 | 20.68 | 17.24 | 14.20 | 3.244 | 2.677 | 40.70 | 58.8 |
| 1.6 | -13.98 | -3.66 | 28.08 | 17.36 | 16.56 | 18.29 | 3.258 | 2.671 | 43.32 | 59.0 |
| 1.7 | -12.47 | -3.47 | 26.23 | 14.02 | 15.90 | 22.15 | 3.250 | 2.670 | 46.01 | 58.9 |
| 1.8 | -10.09 | -3.30 | 23.59 | 11.80 | 15.15 | 25.33 | 3.253 | 2.679 | 48.88 | 58.1 |
| 1.9 | -7.86 | -3.14 | 20.49 | 10.84 | 14.63 | 28.08 | 3.263 | 2.736 | 52.68 | 56.8 |
| 2.0 | -6.26 | -3.31 | 16.58 | 10.56 | 14.27 | 30.38 | 3.232 | 2.847 | 57.72 | 55.9 |
| 2.1 | -5.20 | -3.77 | 11.86 | 10.53 | 13.63 | 31.55 | 3.127 | 2.969 | 63.19 | 55.5 |
| 2.2 | -4.57 | -4.06 | 7.06 | 10.58 | 12.67 | 31.16 | 2.968 | 3.055 | 68.12 | 55.2 |
| 2.3 | -4.34 | -4.04 | 2.97 | 10.58 | 11.73 | 29.38 | 2.786 | 3.093 | 72.10 | 55.0 |
| 2.4 | -4.34 | -3.95 | 0.14 | 10.33 | 11.02 | 26.81 | 2.604 | 3.082 | 74.97 | 54.8 |
| 2.5 | -4.25 | -3.94 | -1.40 | 9.82 | 10.36 | 24.38 | 2.449 | 3.032 | 76.84 | 54.4 |
| 2.6 | -3.92 | -3.89 | -2.39 | 9.39 | 9.63 | 22.61 | 2.333 | 2.974 | 78.37 | 53.8 |
| 2.7 | -3.61 | -3.65 | -3.39 | 9.27 | 8.95 | 21.18 | 2.242 | 2.928 | 80.14 | 53.2 |
| 2.8 | -3.65 | -3.32 | -4.33 | 9.30 | 8.53 | 19.77 | 2.159 | 2.903 | 82.38 | 52.9 |
| 2.9 | -4.04 | -3.19 | -5.19 | 9.08 | 8.35 | 18.46 | 2.064 | 2.898 | 85.19 | 53.3 |
| 3.0 | -4.34 | -3.33 | -6.14 | 8.44 | 8.09 | 17.07 | 1.938 | 2.891 | 87.89 | 54.0 |
| 3.1 | -4.30 | -3.50 | -6.95 | 7.74 | 7.60 | 15.35 | 1.794 | 2.851 | 89.59 | 54.4 |
| 3.2 | -4.17 | -3.52 | -7.23 | 7.22 | 7.01 | 13.43 | 1.659 | 2.779 | 90.15 | 54.4 |
| 3.3 | -4.09 | -3.41 | -6.97 | 6.67 | 6.43 | 11.77 | 1.544 | 2.684 | 89.79 | 54.2 |
| 3.4 | -3.83 | -3.21 | -6.53 | 6.08 | 5.93 | 10.56 | 1.458 | 2.579 | 88.86 | 53.4 |
| 3.5 | -3.43 | -2.96 | -6.16 | 5.68 | 5.50 | 9.60 | 1.398 | 2.478 | 87.90 | 52.2 |
| 3.6 | -3.13 | -2.68 | -5.78 | 5.49 | 5.14 | 8.73 | 1.352 | 2.385 | 87.04 | 50.9 |
| 3.7 | -2.96 | -2.36 | -5.31 | 5.30 | 4.89 | 8.03 | 1.320 | 2.299 | 86.23 | 49.6 |
| 3.8 | -2.80 | -2.12 | -4.90 | 5.05 | 4.78 | 7.55 | 1.301 | 2.228 | 85.80 | 48.4 |
| 3.9 | -2.60 | -2.01 | -4.62 | 4.83 | 4.70 | 7.16 | 1.281 | 2.172 | 85.86 | 47.6 |
| 4.0 | -2.44 | -1.97 | -4.39 | 4.67 | 4.53 | 6.77 | 1.254 | 2.123 | 86.06 | 46.9 |
| 4.1 | -2.33 | -1.92 | -4.19 | 4.51 | 4.30 | 6.42 | 1.224 | 2.076 | 86.27 | 46.4 |
| 4.2 | -2.25 | -1.81 | -4.04 | 4.29 | 4.05 | 6.09 | 1.186 | 2.027 | 86.28 | 45.9 |
| 4.3 | -2.09 | -1.65 | -3.90 | 4.00 | 3.80 | 5.71 | 1.146 | 1.965 | 85.62 | 45.0 |
| 4.4 | -1.81 | -1.44 | -3.69 | 3.77 | 3.59 | 5.33 | 1.119 | 1.888 | 84.20 | 43.5 |
| 4.5 | -1.50 | -1.19 | -3.42 | 3.67 | 3.45 | 5.04 | 1.118 | 1.813 | 82.67 | 41.5 |
| 4.6 | -1.24 | -0.97 | -3.20 | 3.68 | 3.40 | 4.85 | 1.132 | 1.756 | 81.87 | 39.7 |
| 4.7 | -1.08 | -0.80 | -3.06 | 3.73 | 3.38 | 4.68 | 1.144 | 1.719 | 81.91 | 38.6 |
| 4.8 | -1.01 | -0.67 | -2.94 | 3.77 | 3.37 | 4.46 | 1.145 | 1.689 | 82.16 | 37.8 |
| 4.9 | -0.96 | -0.56 | -2.76 | 3.76 | 3.35 | 4.25 | 1.144 | 1.655 | 82.18 | 37.1 |
| 5.0 | -0.89 | -0.46 | -2.59 | 3.72 | 3.34 | 4.13 | 1.148 | 1.623 | 82.25 | 36.2 |
| 5.1 | -0.80 | -0.36 | -2.51 | 3.69 | 3.34 | 4.03 | 1.153 | 1.599 | 82.63 | 35.6 |
| 5.2 | -0.71 | -0.29 | -2.47 | 3.72 | 3.36 | 3.86 | 1.155 | 1.578 | 83.16 | 35.2 |
| 5.3 | -0.67 | -0.23 | -2.38 | 3.77 | 3.38 | 3.64 | 1.154 | 1.558 | 83.68 | 34.9 |
| 5.4 | -0.68 | -0.18 | -2.23 | 3.81 | 3.39 | 3.46 | 1.155 | 1.538 | 84.18 | 34.5 |
| 5.5 | -0.71 | -0.14 | -2.07 | 3.82 | 3.42 | 3.31 | 1.156 | 1.520 | 84.73 | 34.1 |
| 5.6 | -0.75 | -0.11 | -1.91 | 3.82 | 3.47 | 3.19 | 1.160 | 1.506 | 85.45 | 33.8 |
| 5.7 | -0.79 | -0.11 | -1.75 | 3.81 | 3.52 | 3.12 | 1.164 | 1.496 | 86.42 | 33.4 |
| 5.8 | -0.85 | -0.13 | -1.61 | 3.79 | 3.57 | 3.09 | 1.167 | 1.493 | 87.74 | 33.3 |
| 5.9 | -0.93 | -0.19 | -1.51 | 3.75 | 3.62 | 3.07 | 1.165 | 1.495 | 89.37 | 33.3 |
| 6.0 | -1.01 | -0.26 | -1.44 | 3.67 | 3.65 | 3.06 | 1.156 | 1.497 | 91.02 | 33.4 |
| 6.1 | -1.06 | -0.34 | -1.40 | 3.57 | 3.66 | 3.04 | 1.143 | 1.497 | 92.54 | 33.6 |
| 6.2 | -1.09 | -0.44 | -1.36 | 3.48 | 3.66 | 3.02 | 1.131 | 1.496 | 94.03 | 33.7 |
| 6.3 | -1.11 | -0.56 | -1.33 | 3.40 | 3.65 | 3.00 | 1.118 | 1.499 | 95.74 | 34.0 |
| 6.4 | -1.15 | -0.70 | -1.34 | 3.33 | 3.61 | 2.99 | 1.098 | 1.507 | 97.75 | 34.5 |
| 6.5 | -1.20 | -0.85 | -1.39 | 3.24 | 3.51 | 2.95 | 1.069 | 1.513 | 99.66 | 35.2 |
| 6.6 | -1.24 | -0.97 | -1.44 | 3.12 | 3.36 | 2.87 | 1.031 | 1.510 | 101.01 | 35.8 |
| 6.7 | -1.26 | -1.03 | -1.48 | 2.99 | 3.19 | 2.74 | 0.993 | 1.497 | 101.67 | 36.3 |
| 6.8 | -1.25 | -1.06 | -1.47 | 2.86 | 3.03 | 2.59 | 0.958 | 1.476 | 101.72 | 36.4 |
| 6.9 | -1.23 | -1.07 | -1.42 | 2.74 | 2.89 | 2.45 | 0.929 | 1.450 | 101.39 | 36.4 |
| 7.0 | -1.19 | -1.06 | -1.36 | 2.63 | 2.76 | 2.35 | 0.907 | 1.422 | 100.91 | 36.1 |
| 7.1 | -1.14 | -1.04 | -1.30 | 2.55 | 2.63 | 2.26 | 0.888 | 1.396 | 100.44 | 35.7 |
| 7.2 | -1.11 | -1.01 | -1.24 | 2.48 | 2.52 | 2.17 | 0.872 | 1.371 | 100.02 | 35.3 |
| 7.3 | -1.09 | -0.98 | -1.17 | 2.41 | 2.44 | 2.09 | 0.859 | 1.347 | 99.64 | 34.9 |
| 7.4 | -1.05 | -0.96 | -1.10 | 2.33 | 2.36 | 2.03 | 0.846 | 1.324 | 99.34 | 34.6 |
| 7.5 | -1.02 | -0.95 | -1.05 | 2.27 | 2.26 | 1.97 | 0.832 | 1.302 | 99.00 | 34.2 |
| 7.6 | -0.98 | -0.92 | -0.99 | 2.21 | 2.16 | 1.91 | 0.819 | 1.278 | 98.45 | 33.8 |
| 7.7 | -0.95 | -0.89 | -0.91 | 2.16 | 2.07 | 1.85 | 0.809 | 1.253 | 97.78 | 33.2 |
| 7.8 | -0.93 | -0.84 | -0.84 | 2.12 | 1.98 | 1.81 | 0.802 | 1.229 | 97.19 | 32.6 |
| 7.9 | -0.93 | -0.79 | -0.76 | 2.06 | 1.91 | 1.78 | 0.795 | 1.208 | 96.71 | 32.0 |
| 8.0 | -0.93 | -0.74 | -0.69 | 1.97 | 1.85 | 1.78 | 0.787 | 1.185 | 96.08 | 31.5 |
| 8.1 | -0.88 | -0.68 | -0.64 | 1.88 | 1.78 | 1.79 | 0.783 | 1.160 | 95.23 | 30.7 |
| 8.2 | -0.81 | -0.61 | -0.61 | 1.82 | 1.73 | 1.81 | 0.785 | 1.137 | 94.48 | 29.9 |
| 8.3 | -0.74 | -0.54 | -0.61 | 1.79 | 1.70 | 1.82 | 0.789 | 1.120 | 94.22 | 29.1 |
| 8.4 | -0.70 | -0.49 | -0.61 | 1.76 | 1.69 | 1.80 | 0.790 | 1.108 | 94.30 | 28.7 |
| 8.5 | -0.66 | -0.45 | -0.61 | 1.72 | 1.67 | 1.77 | 0.787 | 1.093 | 94.19 | 28.2 |
| 8.6 | -0.60 | -0.41 | -0.60 | 1.70 | 1.66 | 1.73 | 0.788 | 1.076 | 93.80 | 27.6 |
| 8.7 | -0.55 | -0.37 | -0.57 | 1.71 | 1.66 | 1.69 | 0.795 | 1.061 | 93.60 | 26.9 |
| 8.8 | -0.52 | -0.35 | -0.53 | 1.73 | 1.67 | 1.68 | 0.804 | 1.055 | 94.11 | 26.4 |
| 8.9 | -0.54 | -0.35 | -0.50 | 1.75 | 1.69 | 1.70 | 0.810 | 1.058 | 95.45 | 26.3 |
| 9.0 | -0.57 | -0.37 | -0.52 | 1.74 | 1.68 | 1.73 | 0.806 | 1.066 | 97.21 | 26.7 |
| 9.1 | -0.59 | -0.39 | -0.58 | 1.72 | 1.66 | 1.71 | 0.792 | 1.071 | 98.77 | 27.3 |
| 9.2 | -0.61 | -0.41 | -0.62 | 1.67 | 1.62 | 1.65 | 0.771 | 1.068 | 99.56 | 27.9 |
| 9.3 | -0.62 | -0.40 | -0.61 | 1.62 | 1.57 | 1.57 | 0.753 | 1.054 | 99.38 | 28.0 |
| 9.4 | -0.61 | -0.38 | -0.59 | 1.57 | 1.53 | 1.52 | 0.743 | 1.037 | 98.82 | 27.8 |
| 9.5 | -0.59 | -0.36 | -0.57 | 1.53 | 1.52 | 1.50 | 0.739 | 1.026 | 98.79 | 27.5 |
| 9.6 | -0.58 | -0.36 | -0.58 | 1.50 | 1.51 | 1.47 | 0.732 | 1.021 | 99.36 | 27.6 |
| 9.7 | -0.59 | -0.37 | -0.59 | 1.47 | 1.49 | 1.42 | 0.719 | 1.016 | 99.93 | 28.0 |
| 9.8 | -0.58 | -0.39 | -0.59 | 1.42 | 1.46 | 1.36 | 0.701 | 1.006 | 99.96 | 28.3 |
| 9.9 | -0.57 | -0.40 | -0.56 | 1.37 | 1.41 | 1.30 | 0.686 | 0.991 | 99.41 | 28.3 |
| 10.0 | -0.55 | -0.39 | -0.53 | 1.33 | 1.37 | 1.25 | 0.675 | 0.973 | 98.65 | 28.1 |
| 10.1 | -0.53 | -0.38 | -0.50 | 1.30 | 1.33 | 1.21 | 0.667 | 0.957 | 97.97 | 27.9 |
| 10.2 | -0.52 | -0.37 | -0.47 | 1.27 | 1.28 | 1.17 | 0.660 | 0.942 | 97.40 | 27.6 |
| 10.5 | -0.50 | -0.34 | -0.38 | 1.17 | 1.18 | 1.09 | 0.636 | 0.901 | 95.89 | 27.1 |
| 11.0 | -0.38 | -0.22 | -0.27 | 0.95 | 1.01 | 1.01 | 0.608 | 0.812 | 90.58 | 25.1 |
| 11.5 | -0.24 | -0.14 | -0.20 | 0.84 | 0.90 | 0.92 | 0.599 | 0.742 | 86.50 | 23.0 |
| 12.0 | -0.14 | -0.04 | -0.15 | 0.82 | 0.87 | 0.84 | 0.608 | 0.693 | 84.26 | 20.7 |
| 12.5 | -0.06 | -0.02 | -0.06 | 0.73 | 0.79 | 0.75 | 0.595 | 0.634 | 80.35 | 19.3 |
| 13.0 | -0.02 | 0.04 | 0.00 | 0.67 | 0.73 | 0.68 | 0.593 | 0.587 | 77.41 | 17.7 |
| 13.5 | 0.05 | 0.07 | 0.07 | 0.59 | 0.64 | 0.60 | 0.583 | 0.525 | 71.82 | 16.2 |
| 14.0 | 0.12 | 0.12 | 0.15 | 0.54 | 0.56 | 0.56 | 0.592 | 0.467 | 66.29 | 14.0 |
| 14.5 | 0.21 | 0.21 | 0.23 | 0.49 | 0.48 | 0.52 | 0.617 | 0.404 | 59.32 | 11.2 |
| 15.0 | 0.28 | 0.30 | 0.32 | 0.49 | 0.47 | 0.51 | 0.662 | 0.371 | 56.38 | 8.7 |
| 15.5 | 0.31 | 0.34 | 0.34 | 0.49 | 0.46 | 0.54 | 0.681 | 0.366 | 57.42 | 8.0 |
| 16.0 | 0.35 | 0.38 | 0.35 | 0.47 | 0.45 | 0.52 | 0.692 | 0.347 | 56.24 | 7.2 |
| 16.5 | 0.37 | 0.41 | 0.38 | 0.45 | 0.43 | 0.49 | 0.701 | 0.324 | 54.13 | 6.5 |
| 17.0 | 0.40 | 0.45 | 0.39 | 0.43 | 0.42 | 0.47 | 0.714 | 0.306 | 52.72 | 5.8 |
| 17.5 | 0.43 | 0.48 | 0.42 | 0.42 | 0.41 | 0.47 | 0.728 | 0.297 | 52.70 | 5.3 |
| 18.0 | 0.45 | 0.49 | 0.44 | 0.39 | 0.40 | 0.44 | 0.734 | 0.280 | 51.01 | 4.8 |
| 18.5 | 0.48 | 0.52 | 0.45 | 0.38 | 0.39 | 0.43 | 0.746 | 0.268 | 50.31 | 4.4 |
| 19.0 | 0.51 | 0.53 | 0.46 | 0.38 | 0.39 | 0.42 | 0.756 | 0.261 | 50.30 | 4.1 |
| 19.5 | 0.53 | 0.55 | 0.48 | 0.38 | 0.39 | 0.39 | 0.764 | 0.253 | 49.98 | 3.8 |
| 20.0 | 0.54 | 0.55 | 0.50 | 0.38 | 0.38 | 0.39 | 0.770 | 0.249 | 50.50 | 3.6 |
| 20.5 | 0.54 | 0.55 | 0.50 | 0.38 | 0.37 | 0.37 | 0.767 | 0.243 | 50.57 | 3.6 |
| 21.0 | 0.53 | 0.55 | 0.51 | 0.37 | 0.36 | 0.36 | 0.768 | 0.237 | 50.44 | 3.5 |
| 21.5 | 0.53 | 0.55 | 0.51 | 0.36 | 0.35 | 0.34 | 0.764 | 0.229 | 49.94 | 3.4 |

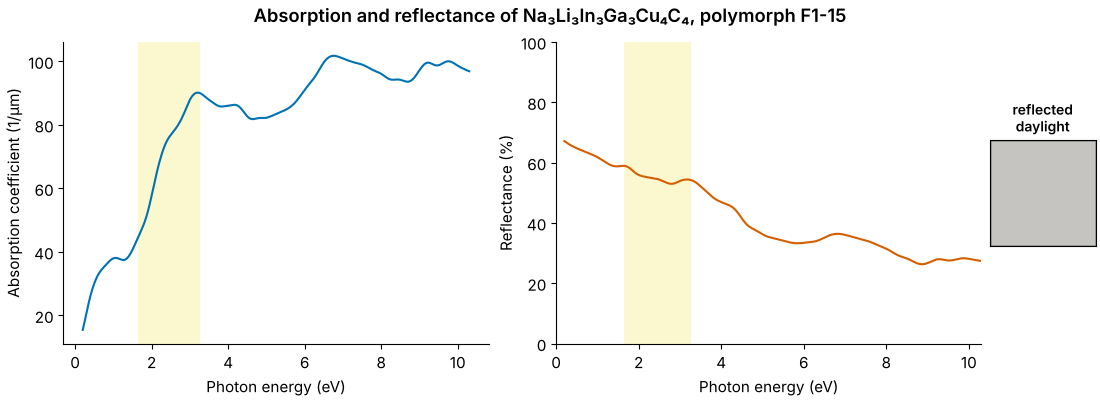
The absorption coefficient of the mean permittivity (left), and the reflectance face on as a mean over polarisations, smoothed by 0.05 eV (middle). Yellow marks the visible range. The square is the colour of reflected daylight.

Reflected daylight has the CIELAB coordinates L* 79, a* 0, b* 2, which is light grey.

#### Energy loss and films

A fast electron loses energy in proportion to −Im(1/ε), which peaks at a plasmon, where ε₁ passes through zero. A peak at which ε₁ stays far from zero comes from transitions between bands, and the main plasmon can lie above the range shown. Local fields, which are left out, move such peaks.

A free-standing film of thickness d passes the share |(1 − r²) e^(iδ) / (1 − r² e^(2iδ))|² of the light, with r = (√ε − 1)/(√ε + 1) and δ = 2π √ε d/λ. The table gives it in %, for the mean permittivity.

| Wavelength (nm) | 5 nm | 20 nm | 50 nm |
| --- | --- | --- | --- |
| 193 | 60.6 | 16.0 | 0.9 |
| 248 | 64.2 | 20.4 | 2.0 |
| 355 | 56.3 | 14.1 | 1.1 |
| 405 | 48.6 | 10.6 | 0.8 |
| 486 | 46.1 | 10.6 | 1.1 |
| 589 | 44.7 | 11.0 | 1.8 |
| 656 | 49.1 | 13.7 | 3.1 |
| 1064 | 60.0 | 21.2 | 5.8 |
| 1550 | 55.6 | 17.6 | 4.5 |
| 2500 | 50.6 | 14.4 | 3.7 |

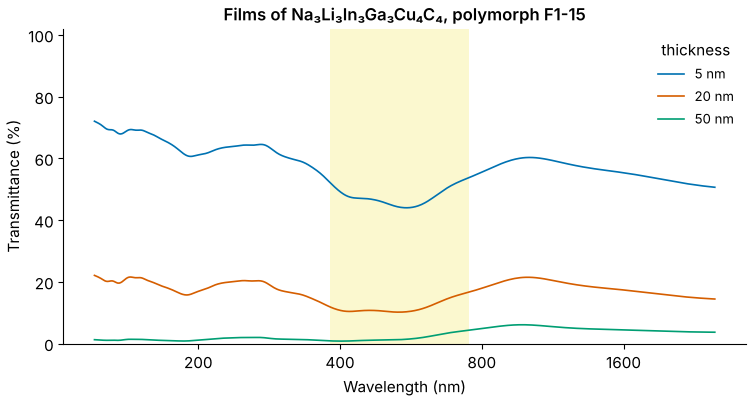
The transmittance of free-standing films of fine grains. Yellow marks the visible range.

#### Error bars

Each value was found again on each mesh alone. Its error bar is their standard deviation. The meshes are close to each other, and all have the same count along a₂ and a₃, so that covers only part of the sampling's error, and not the smearing, the functional or the assumed damping. Every mesh has the carriers' plasma energies, whose own error is left out.

|  | Value | 2×2×2 | 3×2×2 | 4×2×2 | ± |
| --- | --- | --- | --- | --- | --- |
| Plasma edge along y, where ε₁ first rises through zero (eV) | 0.22 | 0.28 | 5.42 | 0.15 | 3.01 |
| Reflectance at 193 nm (%) | 34.6 | 36.0 | 33.4 | 34.7 | 1.3 |
| Reflectance at 450 nm (%) | 53.0 | 54.5 | 50.8 | 53.4 | 1.9 |
| Reflectance at 589 nm (%) | 55.4 | 57.2 | 51.6 | 58.0 | 3.5 |
| Reflectance at 1550 nm (%) | 63.1 | 63.0 | 57.3 | 66.1 | 4.5 |

#### Limits

n, k, α, the loss function and the films use the plain mean of ε, which is rough wherever ε₁ has unlike signs along the axes.



Further known sources of error: the limited number of empty bands.

## Fermi surface and conduction of Na3Li3In3Ga3Cu4C4 (F1-15)

The bands are VASP's, in r²SCAN, with a Hubbard U where the polymorph has one.

The values are those of state F1-15, which stands for the polymorph.

The cell, in Å, is the one relaxed in r²SCAN+rVV10, with 60 atoms. Tensors are in its Cartesian frame.

```
    6.2887    -0.0062    -0.0072
   -2.3043     9.2184     0.0160
   -2.0314    -1.0176    17.3154
```

The density was found in r²SCAN without spin polarisation or U, in VASP, with plane waves to 500 eV on a 5×4×2 mesh. The levels were then calculated on a 12×8×4 mesh, at 196 distinct points, and BoltzTraP2's Fourier series carried them to an 81×55×27 one. All that took 10902 s on 60 CPUs (AMD EPYC). These are the levels of the 8 bands that come nearest to the Fermi level, in eV from VASP's value of it, at the 120 points where one is nearest.

| k | Band 249 | Band 250 | Band 251 | Band 252 | Band 253 | Band 254 | Band 255 | Band 256 |
| --- | --- | --- | --- | --- | --- | --- | --- | --- |
| (−0.417, 0.375, 0) | −0.399 | −0.082 | 0.007 | 0.149 | 0.420 | 0.506 | 0.724 | 0.904 |
| (0.5, 0.125, 0.25) | −0.427 | −0.329 | −0.098 | −0.007 | 0.173 | 0.435 | 0.718 | 0.933 |
| (0.5, 0.125, 0.5) | −0.426 | −0.329 | −0.099 | −0.007 | 0.174 | 0.436 | 0.715 | 0.927 |
| (0.333, 0, 0) | −0.704 | −0.634 | −0.482 | −0.096 | 0.009 | 0.349 | 0.521 | 0.931 |
| (0.333, 0, 0.25) | −0.704 | −0.633 | −0.482 | −0.090 | 0.009 | 0.353 | 0.522 | 0.934 |
| (0.5, 0.125, 0) | −0.430 | −0.327 | −0.097 | −0.010 | 0.173 | 0.431 | 0.722 | 0.940 |
| (−0.417, 0.375, 0.25) | −0.400 | −0.084 | 0.010 | 0.148 | 0.418 | 0.505 | 0.720 | 0.901 |
| (0.417, −0.375, 0.25) | −0.401 | −0.083 | 0.010 | 0.144 | 0.412 | 0.492 | 0.722 | 0.902 |
| (0.5, −0.125, 0.25) | −0.429 | −0.327 | −0.098 | −0.010 | 0.174 | 0.432 | 0.719 | 0.932 |
| (0.417, 0.375, 0.25) | −0.442 | −0.315 | −0.012 | 0.103 | 0.552 | 0.779 | 0.924 | 1.030 |
| (0.417, 0.375, 0.5) | −0.445 | −0.321 | −0.012 | 0.097 | 0.538 | 0.777 | 0.921 | 1.029 |
| (−0.417, 0.375, 0.5) | −0.402 | −0.086 | 0.012 | 0.143 | 0.409 | 0.491 | 0.719 | 0.899 |
| (0.25, −0.25, 0.25) | −0.775 | −0.518 | −0.443 | −0.232 | 0.014 | 0.128 | 0.496 | 0.546 |
| (−0.333, −0.125, 0.25) | −0.548 | −0.475 | −0.394 | −0.220 | −0.014 | 0.572 | 0.783 | 1.004 |
| (0.417, 0.375, 0) | −0.438 | −0.310 | −0.015 | 0.106 | 0.563 | 0.776 | 0.930 | 1.029 |
| (−0.417, −0.375, 0.25) | −0.441 | −0.317 | −0.015 | 0.099 | 0.548 | 0.774 | 0.927 | 1.029 |
| (−0.25, 0.25, 0) | −0.775 | −0.517 | −0.442 | −0.235 | 0.016 | 0.137 | 0.495 | 0.550 |
| (0.333, 0.125, 0.5) | −0.547 | −0.477 | −0.390 | −0.220 | −0.016 | 0.578 | 0.789 | 1.001 |
| (0.333, 0.125, 0) | −0.547 | −0.473 | −0.396 | −0.225 | −0.017 | 0.567 | 0.793 | 1.004 |
| (−0.333, 0, 0.25) | −0.704 | −0.633 | −0.482 | −0.093 | 0.017 | 0.355 | 0.520 | 0.940 |
| (0.333, 0.125, 0.25) | −0.546 | −0.475 | −0.393 | −0.226 | −0.018 | 0.574 | 0.799 | 1.002 |
| (0.333, 0, 0.5) | −0.704 | −0.633 | −0.481 | −0.087 | 0.018 | 0.359 | 0.520 | 0.944 |
| (0.333, 0.375, 0.25) | −0.525 | −0.369 | −0.171 | 0.019 | 0.392 | 0.529 | 0.837 | 0.927 |
| (0, 0, 0.5) | −0.999 | −0.902 | −0.822 | −0.549 | −0.419 | −0.089 | 0.019 | 0.390 |
| (0.333, 0.375, 0.5) | −0.526 | −0.371 | −0.172 | 0.019 | 0.393 | 0.523 | 0.839 | 0.932 |
| (0.333, 0.375, 0) | −0.523 | −0.367 | −0.165 | 0.020 | 0.391 | 0.535 | 0.836 | 0.921 |
| (−0.333, −0.375, 0.25) | −0.524 | −0.369 | −0.167 | 0.020 | 0.392 | 0.529 | 0.838 | 0.926 |
| (−0.25, 0.25, 0.5) | −0.772 | −0.514 | −0.442 | −0.227 | 0.020 | 0.131 | 0.497 | 0.550 |
| (0.083, 0.5, 0) | −0.824 | −0.548 | −0.376 | −0.168 | −0.021 | 0.441 | 0.645 | 0.708 |
| (0, 0, 0.25) | −1.007 | −0.903 | −0.823 | −0.549 | −0.412 | −0.088 | 0.021 | 0.392 |
| (−0.083, 0.5, 0.25) | −0.829 | −0.546 | −0.376 | −0.168 | −0.021 | 0.443 | 0.660 | 0.720 |
| (−0.167, 0.125, 0.25) | −0.925 | −0.823 | −0.501 | −0.318 | −0.210 | −0.022 | 0.170 | 0.393 |
| (−0.25, 0.25, 0.25) | −0.772 | −0.514 | −0.442 | −0.231 | 0.022 | 0.140 | 0.496 | 0.553 |
| (0.083, 0.5, 0.25) | −0.827 | −0.543 | −0.375 | −0.164 | −0.022 | 0.427 | 0.640 | 0.713 |
| (−0.167, 0.125, 0.5) | −0.926 | −0.823 | −0.501 | −0.321 | −0.210 | −0.022 | 0.165 | 0.393 |
| (0, 0, 0) | −1.016 | −0.903 | −0.823 | −0.549 | −0.406 | −0.086 | 0.023 | 0.394 |
| (0.167, −0.125, 0.25) | −0.927 | −0.824 | −0.500 | −0.321 | −0.213 | −0.023 | 0.166 | 0.395 |
| (0.083, 0.5, 0.5) | −0.832 | −0.541 | −0.375 | −0.165 | −0.023 | 0.429 | 0.659 | 0.721 |
| (−0.167, 0.125, 0) | −0.925 | −0.823 | −0.500 | −0.318 | −0.213 | −0.024 | 0.171 | 0.395 |
| (−0.333, 0.125, 0.5) | −0.677 | −0.583 | −0.416 | −0.033 | 0.076 | 0.162 | 0.348 | 0.728 |
| (−0.333, 0.125, 0.25) | −0.676 | −0.584 | −0.415 | −0.035 | 0.068 | 0.167 | 0.347 | 0.731 |
| (0.333, −0.125, 0.25) | −0.680 | −0.584 | −0.420 | −0.036 | 0.074 | 0.155 | 0.341 | 0.727 |
| (0.417, 0.25, 0) | −0.446 | −0.307 | −0.163 | −0.037 | 0.395 | 0.670 | 0.825 | 0.978 |
| (0.417, 0.25, 0.25) | −0.445 | −0.308 | −0.162 | −0.037 | 0.392 | 0.672 | 0.821 | 0.976 |
| (−0.417, −0.25, 0.25) | −0.448 | −0.305 | −0.166 | −0.037 | 0.391 | 0.669 | 0.820 | 0.970 |
| (0.417, 0.25, 0.5) | −0.448 | −0.306 | −0.165 | −0.037 | 0.389 | 0.671 | 0.816 | 0.968 |
| (−0.333, 0.125, 0) | −0.679 | −0.585 | −0.419 | −0.038 | 0.067 | 0.160 | 0.341 | 0.730 |
| (−0.25, 0.125, 0.5) | −0.765 | −0.723 | −0.352 | −0.218 | −0.038 | 0.177 | 0.223 | 0.439 |
| (−0.25, 0.125, 0.25) | −0.765 | −0.721 | −0.349 | −0.216 | −0.040 | 0.180 | 0.222 | 0.439 |
| (−0.083, 0.25, 0.25) | −0.884 | −0.775 | −0.658 | −0.414 | −0.152 | −0.041 | 0.289 | 0.613 |
| (0.417, 0, 0) | −0.586 | −0.357 | −0.176 | 0.042 | 0.144 | 0.372 | 0.637 | 0.912 |
| (−0.083, 0.25, 0.5) | −0.882 | −0.775 | −0.656 | −0.414 | −0.152 | −0.042 | 0.283 | 0.608 |
| (−0.083, 0.25, 0) | −0.881 | −0.774 | −0.658 | −0.417 | −0.151 | −0.043 | 0.284 | 0.609 |
| (−0.167, −0.125, 0.25) | −0.797 | −0.686 | −0.439 | −0.130 | 0.043 | 0.270 | 0.377 | 0.548 |
| (0.25, 0.125, 0.5) | −0.776 | −0.604 | −0.447 | −0.043 | 0.089 | 0.335 | 0.579 | 0.892 |
| (0.25, 0.125, 0.25) | −0.777 | −0.605 | −0.450 | −0.044 | 0.087 | 0.338 | 0.577 | 0.893 |
| (0.083, −0.25, 0.25) | −0.879 | −0.774 | −0.656 | −0.417 | −0.151 | −0.044 | 0.278 | 0.604 |
| (−0.417, 0.125, 0.25) | −0.478 | −0.393 | −0.226 | −0.045 | 0.193 | 0.310 | 0.493 | 0.740 |
| (0.5, 0.25, 0.25) | −0.454 | −0.374 | −0.045 | 0.184 | 0.297 | 0.451 | 0.743 | 0.855 |
| (−0.25, −0.125, 0.25) | −0.776 | −0.606 | −0.447 | −0.045 | 0.089 | 0.333 | 0.577 | 0.886 |
| (0.167, 0.125, 0.5) | −0.795 | −0.686 | −0.438 | −0.128 | 0.045 | 0.268 | 0.375 | 0.551 |
| (0.167, 0.125, 0) | −0.795 | −0.684 | −0.442 | −0.128 | 0.046 | 0.273 | 0.377 | 0.542 |
| (0.5, 0.25, 0) | −0.455 | −0.374 | −0.046 | 0.185 | 0.300 | 0.448 | 0.746 | 0.860 |
| (0.25, 0.125, 0) | −0.776 | −0.607 | −0.450 | −0.047 | 0.087 | 0.336 | 0.575 | 0.888 |
| (0.417, 0, 0.25) | −0.587 | −0.357 | −0.177 | 0.047 | 0.147 | 0.371 | 0.638 | 0.918 |
| (−0.417, 0, 0.25) | −0.589 | −0.355 | −0.176 | 0.047 | 0.145 | 0.374 | 0.639 | 0.906 |
| (0.25, −0.125, 0.25) | −0.764 | −0.729 | −0.352 | −0.219 | −0.047 | 0.177 | 0.219 | 0.439 |
| (−0.417, 0.125, 0.5) | −0.478 | −0.392 | −0.222 | −0.047 | 0.197 | 0.312 | 0.494 | 0.735 |
| (−0.417, 0.125, 0) | −0.479 | −0.393 | −0.226 | −0.048 | 0.187 | 0.310 | 0.488 | 0.740 |
| (0.083, 0.25, 0.25) | −0.801 | −0.576 | −0.306 | −0.169 | −0.048 | 0.327 | 0.363 | 0.581 |
| (−0.25, −0.25, 0.25) | −0.729 | −0.561 | −0.351 | −0.048 | 0.379 | 0.551 | 0.644 | 0.919 |
| (0.5, 0.25, 0.5) | −0.454 | −0.375 | −0.048 | 0.182 | 0.290 | 0.449 | 0.741 | 0.852 |
| (0.083, 0.25, 0) | −0.802 | −0.576 | −0.304 | −0.170 | −0.049 | 0.325 | 0.367 | 0.570 |
| (0.167, 0.125, 0.25) | −0.794 | −0.684 | −0.441 | −0.126 | 0.049 | 0.271 | 0.374 | 0.544 |
| (0.5, −0.25, 0.25) | −0.455 | −0.375 | −0.049 | 0.183 | 0.293 | 0.446 | 0.744 | 0.857 |
| (−0.25, 0.125, 0) | −0.765 | −0.727 | −0.349 | −0.217 | −0.050 | 0.180 | 0.218 | 0.440 |
| (0.083, −0.375, 0.25) | −0.843 | −0.631 | −0.424 | −0.322 | 0.050 | 0.386 | 0.454 | 0.547 |
| (0.083, 0.25, 0.5) | −0.802 | −0.579 | −0.305 | −0.170 | −0.050 | 0.320 | 0.356 | 0.582 |
| (−0.083, −0.25, 0.25) | −0.803 | −0.578 | −0.303 | −0.170 | −0.051 | 0.318 | 0.360 | 0.572 |
| (0.417, −0.125, 0.25) | −0.479 | −0.393 | −0.222 | −0.051 | 0.191 | 0.312 | 0.490 | 0.736 |
| (0.25, 0.25, 0.5) | −0.730 | −0.562 | −0.349 | −0.051 | 0.379 | 0.555 | 0.644 | 0.915 |
| (0.25, 0.25, 0) | −0.734 | −0.564 | −0.350 | −0.052 | 0.383 | 0.558 | 0.646 | 0.925 |
| (0.417, 0, 0.5) | −0.589 | −0.355 | −0.176 | 0.052 | 0.149 | 0.373 | 0.640 | 0.914 |
| (0.25, 0.25, 0.25) | −0.735 | −0.564 | −0.348 | −0.054 | 0.383 | 0.561 | 0.645 | 0.919 |
| (−0.083, 0.375, 0.5) | −0.850 | −0.631 | −0.422 | −0.321 | 0.054 | 0.390 | 0.456 | 0.556 |
| (0, −0.375, 0.25) | −0.833 | −0.624 | −0.342 | −0.179 | 0.056 | 0.384 | 0.517 | 0.622 |
| (−0.083, 0.375, 0) | −0.843 | −0.633 | −0.427 | −0.325 | 0.057 | 0.389 | 0.456 | 0.548 |
| (0.417, 0.5, 0) | −0.387 | −0.128 | 0.058 | 0.213 | 0.552 | 0.674 | 0.915 | 1.135 |
| (0.417, 0.5, 0.25) | −0.390 | −0.133 | 0.058 | 0.208 | 0.532 | 0.671 | 0.920 | 1.128 |
| (−0.417, 0.5, 0.25) | −0.388 | −0.136 | 0.059 | 0.209 | 0.535 | 0.672 | 0.917 | 1.137 |
| (0.417, 0.5, 0.5) | −0.391 | −0.141 | 0.059 | 0.203 | 0.517 | 0.670 | 0.921 | 1.132 |
| (−0.083, 0.375, 0.25) | −0.850 | −0.632 | −0.425 | −0.324 | 0.060 | 0.392 | 0.459 | 0.558 |
| (0, 0.375, 0.5) | −0.837 | −0.623 | −0.344 | −0.178 | 0.060 | 0.388 | 0.513 | 0.632 |
| (0, 0.375, 0) | −0.831 | −0.626 | −0.343 | −0.178 | 0.061 | 0.391 | 0.522 | 0.617 |
| (0.167, 0.25, 0.5) | −0.718 | −0.505 | −0.217 | −0.061 | 0.162 | 0.353 | 0.520 | 0.705 |
| (0.167, 0.25, 0.25) | −0.723 | −0.505 | −0.217 | −0.063 | 0.166 | 0.359 | 0.528 | 0.703 |
| (0.25, 0, 0) | −0.772 | −0.674 | −0.497 | −0.303 | −0.065 | 0.233 | 0.427 | 0.700 |
| (0.25, 0, 0.25) | −0.772 | −0.673 | −0.499 | −0.300 | −0.065 | 0.233 | 0.425 | 0.701 |
| (0, 0.375, 0.25) | −0.836 | −0.625 | −0.345 | −0.178 | 0.065 | 0.395 | 0.518 | 0.628 |
| (−0.167, −0.25, 0.25) | −0.715 | −0.505 | −0.218 | −0.065 | 0.163 | 0.355 | 0.518 | 0.700 |
| (0.25, 0, 0.5) | −0.769 | −0.674 | −0.499 | −0.296 | −0.065 | 0.239 | 0.431 | 0.704 |
| (−0.25, 0, 0.25) | −0.770 | −0.675 | −0.497 | −0.298 | −0.066 | 0.238 | 0.432 | 0.703 |
| (0.083, 0.125, 0.5) | −0.977 | −0.605 | −0.467 | −0.241 | −0.131 | 0.066 | 0.169 | 0.428 |
| (0.167, 0.25, 0) | −0.720 | −0.505 | −0.218 | −0.067 | 0.167 | 0.360 | 0.525 | 0.701 |
| (−0.083, −0.125, 0.25) | −0.979 | −0.607 | −0.468 | −0.241 | −0.132 | 0.068 | 0.172 | 0.433 |
| (−0.167, 0.375, 0) | −0.849 | −0.743 | −0.551 | −0.508 | 0.069 | 0.238 | 0.451 | 0.704 |
| (0.167, −0.375, 0.25) | −0.848 | −0.743 | −0.546 | −0.506 | 0.071 | 0.226 | 0.451 | 0.693 |
| (−0.167, 0.375, 0.25) | −0.850 | −0.744 | −0.552 | −0.506 | 0.073 | 0.255 | 0.450 | 0.713 |
| (−0.167, 0.375, 0.5) | −0.849 | −0.744 | −0.547 | −0.504 | 0.074 | 0.242 | 0.450 | 0.701 |
| (0.083, 0.125, 0.25) | −0.975 | −0.605 | −0.467 | −0.242 | −0.128 | 0.075 | 0.170 | 0.433 |
| (0.083, 0.125, 0) | −0.977 | −0.607 | −0.468 | −0.242 | −0.129 | 0.077 | 0.173 | 0.439 |
| (0.083, 0, 0.5) | −0.946 | −0.899 | −0.677 | −0.488 | −0.186 | −0.110 | 0.079 | 0.328 |
| (0.167, −0.25, 0.25) | −0.939 | −0.779 | −0.586 | −0.328 | −0.164 | 0.084 | 0.249 | 0.594 |
| (−0.167, 0.25, 0) | −0.940 | −0.780 | −0.586 | −0.329 | −0.161 | 0.085 | 0.251 | 0.598 |
| (0.083, 0, 0.25) | −0.946 | −0.899 | −0.680 | −0.485 | −0.186 | −0.110 | 0.085 | 0.333 |
| (−0.083, 0, 0.25) | −0.948 | −0.899 | −0.677 | −0.490 | −0.186 | −0.107 | 0.086 | 0.329 |
| (−0.167, 0.25, 0.5) | −0.940 | −0.780 | −0.584 | −0.326 | −0.163 | 0.086 | 0.259 | 0.599 |
| (−0.167, 0.25, 0.25) | −0.941 | −0.781 | −0.584 | −0.327 | −0.160 | 0.087 | 0.261 | 0.602 |
| (0.5, 0, 0) | −0.527 | −0.267 | −0.179 | 0.090 | 0.277 | 0.460 | 0.777 | 0.863 |
| (−0.25, 0.5, 0.25) | −0.802 | −0.625 | −0.354 | −0.091 | 0.154 | 0.389 | 0.610 | 0.964 |

For the density VASP printed:

```
       N       E                     dE             d eps       ncg     rms          rms(c)
DAV:   1    -0.628764387855E+03   -0.62876E+03   -0.10159E+01 24030   0.295E+01    0.490E+00
DAV:   2    -0.627657013572E+03    0.11074E+01   -0.71347E+00 25125   0.401E+01    0.581E+00
DAV:   3    -0.627549811104E+03    0.10720E+00   -0.17864E+00 25065   0.137E+01    0.267E+00
DAV:   4    -0.627547653449E+03    0.21577E-02   -0.50131E-01 25650   0.581E+00    0.192E+00
DAV:   5    -0.627547519963E+03    0.13349E-03   -0.16118E-01 26100   0.361E+00    0.138E+00
DAV:   6    -0.627545810391E+03    0.17096E-02   -0.99731E-02 27195   0.247E+00    0.386E-01
DAV:   7    -0.627546304516E+03   -0.49413E-03   -0.24763E-02 27135   0.149E+00    0.342E-01
DAV:   8    -0.627545958721E+03    0.34580E-03   -0.67013E-03 27315   0.700E-01    0.218E-01
DAV:   9    -0.627545754068E+03    0.20465E-03   -0.22020E-03 22815   0.348E-01    0.112E-01
DAV:  10    -0.627545635788E+03    0.11828E-03   -0.39577E-04 13350   0.297E-01    0.687E-02
DAV:  11    -0.627545576340E+03    0.59448E-04   -0.21583E-04 11625   0.247E-01    0.382E-02
DAV:  12    -0.627545517151E+03    0.59190E-04   -0.19289E-04 10725   0.166E-01    0.144E-02
DAV:  13    -0.627545525604E+03   -0.84530E-05   -0.12403E-04 10230   0.165E-01    0.946E-03
DAV:  14    -0.627545539308E+03   -0.13705E-04   -0.88900E-05  9555   0.123E-01    0.989E-03
DAV:  15    -0.627545547181E+03   -0.78727E-05   -0.74909E-05  9375   0.119E-01
   1 F= -.62754555E+03 E0= -.62752627E+03  d E =-.385521E-01
```

### The Fermi surface

Counting the electrons on the fine mesh at 300 K puts the Fermi level −17 meV from VASP's. The sheets are:

| Band | Share of the zone filled | States per eV and cell | Speed (10⁶ m/s) | Width (eV) |
| --- | --- | --- | --- | --- |
| 250 | 0.997 | 0.179 | 0.27 | 0.84 |
| 251 | 0.915 | 1.09 | 0.37 | 0.99 |
| 252 | 0.707 | 3.23 | 0.42 | 0.95 |
| 253 | 0.279 | 2.75 | 0.38 | 1.06 |
| 254 | 0.099 | 0.833 | 0.56 | 1.06 |
| 255 | 0.002 | 0.147 | 0.17 | 0.92 |

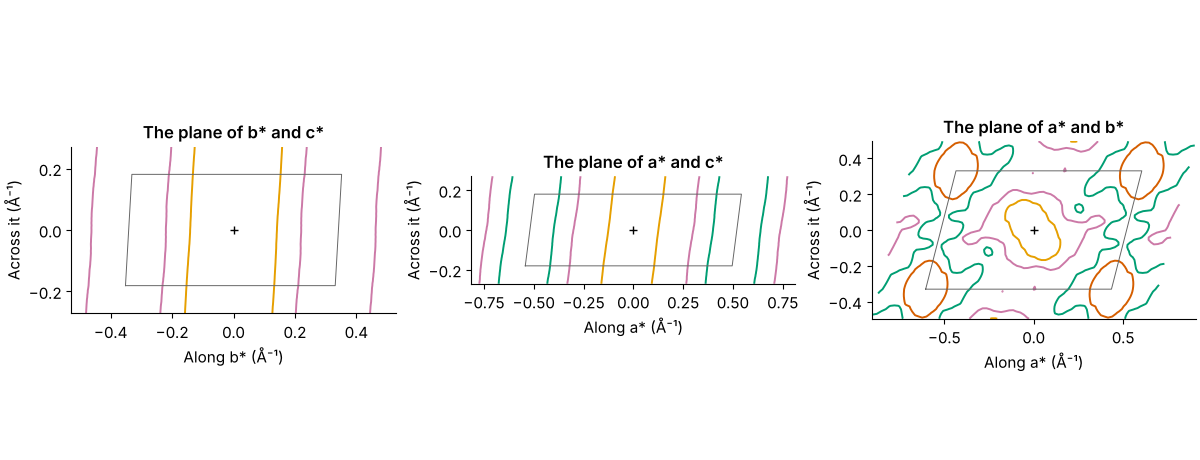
The Fermi surface of Na3Li3In3Ga3Cu4C4 (F1-15), cut by three planes through Γ, which the cross marks. The grey outline is one cell of the reciprocal lattice, whose a*, b* and c* lie along the Cartesian directions (0.96, 0.24, 0.13), (0.00, 1.00, 0.06) and (0.00, 0.00, 1.00). Colours tell the bands apart.

### Conduction

With one time τ between collisions, σ/τ = e² ∑ vv (−∂f/∂E) over a unit volume. At 300 K, in 10¹⁹ S/(m s), it is:

```
   11.649    -1.755    -0.015
   -1.755    10.616     0.018
   -0.015     0.018     0.007
```

Each principal value gives a plasma energy ħ√(σ/τε₀). With one free path λ instead, σ/λ is the same sum with each term over its speed. In 10¹⁴ S/m² it is:

```
    2.501    -0.273    -0.003
   -0.273     2.328     0.004
   -0.003     0.004     0.003
```

6 bands cross the Fermi level, with 0.14 states per eV and atom and a root mean square speed of 0.41×10⁶ m/s. The unscreened plasma energies along the principal axes are 0.060, 2.1 and 2.5 eV. The product of the resistivity and the free path is 62×10⁻¹⁶ Ω m², the inverse of the mean σ/λ, which is for grains side by side.

| T (K) | Fermi level (meV) | States per eV and atom | σ/τ (S/(m s)) | σ/τ on the coarser mesh | S (μV/K) | S on the coarser mesh |
| --- | --- | --- | --- | --- | --- | --- |
| 300 | −17 | 0.137 | 7.42×10¹⁹ | 4.46×10¹⁹ | −0.9 | −3.2 |
| 600 | −15 | 0.141 | 7.42×10¹⁹ | 4.55×10¹⁹ | +4.8 | −1.9 |
| 900 | −14 | 0.144 | 7.34×10¹⁹ | 4.63×10¹⁹ | +7.4 | −1.7 |

### Limits

The crystal conducts over twenty times worse along (0.00, 0.00, 1.00) than across it, so band transport hardly applies that way. A mesh twice as coarse, on the same density, changes the mean σ/τ by 40%, and a Fourier series smooths the places where bands cross. Spin–orbit coupling is left out. The time between collisions wasn't calculated, since that needs the coupling to phonons, so no resistivity is predicted. One time for all carriers often gives a metal's Seebeck coefficient the wrong sign.
